# Simulated properties of MgCu2Se3O8, polymorph S1

The nominal charges in MgCu2Se3O8 are Mg +2, Cu +1, Se +4 and O -2. A structure search gave the polymorphs and their orderings their names. “The learned potential” is the interatomic potential of that search. Our DFT code, like VASP, is a plane-wave DFT code. These logs supplement a report on the compound, whose other calculations supply the inputs that aren't derived here.

S1, an ordered state, as relaxed in r²SCAN+rVV10 with no U, in fractional coordinates:
P-1; a 8.191, b 8.370, c 11.329, α 80.7, β 83.7, γ 89.7
Mg 2i 0.101 0.225 0.104
Mg 2i 0.601 0.723 0.592
Cu 2i 0.192 0.002 0.334
Cu 2i 0.809 0.690 0.338
Cu 2i 0.679 0.505 0.842
Cu 2i 0.297 0.190 0.858
Se 2i 0.091 0.818 0.141
Se 2i 0.747 0.083 0.398
Se 2i 0.018 0.353 0.373
Se 2i 0.582 0.314 0.659
Se 2i 0.250 0.554 0.892
Se 2i 0.485 0.860 0.883
O 2i 0.147 0.292 0.263
O 2i 0.303 0.039 0.466
O 2i 0.024 0.679 0.263
O 2i 0.647 0.253 0.413
O 2i 0.060 0.852 0.557
O 2i 0.592 0.686 0.414
O 2i 0.066 0.992 0.204
O 2i 0.845 0.630 0.531
O 2i 0.541 0.852 0.740
O 2i 0.820 0.531 0.964
O 2i 0.517 0.198 0.794
O 2i 0.141 0.723 0.864
O 2i 0.569 0.361 0.062
O 2i 0.080 0.170 0.936
O 2i 0.564 0.503 0.704
O 2i 0.340 0.149 0.052
Mg has 6 O at 2.04–2.22 Å; Cu has 2 or 3 O at 1.87–2.24 Å (uncounted ones from 2.31); Se has 3 O at 1.65–1.89 Å.
By those neighbours, no two Mg share an anion; no two Cu share an anion; the Se polyhedra share corners with one another and form isolated groups. All the bonds between cations and anions together form a three-dimensional network.

A calculation below may use another cell or other axes, or relax the structure again.

## Charges and bonding of MgCu2Se3O8 in polymorph S1

It is one ordered structure, in space group P-1.

Bader's analysis divides space at the surfaces across which the electron density has no gradient, so that each nucleus has a basin. The basins were found in the density of all electrons, rebuilt from the projector-augmented waves, with the weights of Yu and Trinkle in critic2. The smooth valence density was then added up in them, since a grid can't resolve the cusps at the nuclei.

The cell has 56 atoms, and these vectors in Å, which fix the axes x, y and z and all fractional coordinates: a₁ = (8.1896, 0.1551, 0.0031); a₂ = (-0.1190, 8.3694, 0.0412); a₃ = (-1.2048, -1.9066, 11.1027). The density is that of r²SCAN+rVV10 in VASP at 600 eV, on a 2×2×2 mesh of k-points, and is tabulated on a grid of 144×144×192 points.

```
       N       E                     dE             d eps       ncg     rms          rms(c)
DAV:   1    -0.515447777742E+03   -0.51545E+03   -0.10326E+01  4600   0.235E+01    0.961E+00
DAV:   2    -0.515269337711E+03    0.17844E+00   -0.77473E+00  4264   0.280E+01    0.757E+00
DAV:   3    -0.514912628055E+03    0.35671E+00   -0.17740E+00  4408   0.114E+01    0.161E+00
DAV:   4    -0.514945204052E+03   -0.32576E-01   -0.45119E-01  6064   0.392E+00    0.155E+00
DAV:   5    -0.514950419835E+03   -0.52158E-02   -0.85618E-02  5328   0.131E+00    0.713E-01
DAV:   6    -0.514950074382E+03    0.34545E-03   -0.18253E-02  5296   0.801E-01    0.255E-01
DAV:   7    -0.514950555778E+03   -0.48140E-03   -0.57900E-03  5808   0.415E-01    0.127E-01
DAV:   8    -0.514950585952E+03   -0.30174E-04   -0.14948E-03  4400   0.290E-01    0.646E-02
DAV:   9    -0.514950661531E+03   -0.75579E-04   -0.76602E-04  5072   0.105E-01    0.269E-02
DAV:  10    -0.514950672811E+03   -0.11280E-04   -0.59732E-05  2968   0.543E-02
   1 F= -.51495067E+03 E0= -.51495067E+03  d E =-.228423E-17
```

This is critic2's table, with the atoms in order of atomic number. Volumes are in bohr³, each of 0.14818 Å³. The last column has the valence electrons in each basin, and the columns cp, ncp and mult, which label the sites, aren't used. Nor are Pop and Lap, the sums of the whole density and its Laplacian, which the cusps spoil.

```
* Integrated atomic properties
# Integrable properties 1 to 4
# Id   cp   ncp   Name  Z   mult     Volume            Pop             Lap          electrons
  1    1    1      O    8   --   8.37660240E+01  9.20717902E+00  3.97857887E-02  7.18614185E+00
  2    2    1      O    8   --   8.37660240E+01  9.20717902E+00  3.97857887E-02  7.18614185E+00
  3    3    2      O    8   --   9.12247533E+01  9.13984480E+00  4.49891295E-02  7.14683725E+00
  4    4    3      O    8   --   9.82905304E+01  9.07926037E+00  3.41562785E-02  7.09244095E+00
  5    5    4      O    8   --   1.03006765E+02  9.15372737E+00 -6.02058810E-02  7.14833826E+00
  6    6    5      O    8   --   8.73860319E+01  9.02586042E+00 -6.08666861E-03  7.01837286E+00
  7    7    3      O    8   --   9.82905304E+01  9.07926037E+00  3.41562785E-02  7.09244095E+00
  8    8    5      O    8   --   8.73860319E+01  9.02586042E+00 -6.08666860E-03  7.01837286E+00
  9    9    6      O    8   --   9.50810864E+01  9.15751184E+00  6.43798696E-02  7.15389279E+00
  10   10   6      O    8   --   9.50810864E+01  9.15751184E+00  6.43798696E-02  7.15389279E+00
  11   11   2      O    8   --   9.12247533E+01  9.13984480E+00  4.49891295E-02  7.14683725E+00
  12   12   4      O    8   --   1.03006765E+02  9.15372737E+00 -6.02058818E-02  7.14833826E+00
  13   13   7      O    8   --   9.26865911E+01  9.18339721E+00 -6.38610304E-01  7.16066860E+00
  14   14   7      O    8   --   9.26865911E+01  9.18339721E+00 -6.38610304E-01  7.16066860E+00
  15   15   8      O    8   --   1.01138095E+02  9.15702318E+00 -1.58094116E-01  7.14073526E+00
  16   16   8      O    8   --   1.01138095E+02  9.15702318E+00 -1.58094116E-01  7.14073526E+00
  17   17   9      O    8   --   9.17275943E+01  9.18163539E+00 -6.64003121E-02  7.14074963E+00
  18   18   9      O    8   --   9.17275943E+01  9.18163539E+00 -6.64003121E-02  7.14074963E+00
  19   19   10     O    8   --   9.17674657E+01  9.17176182E+00 -2.07441154E-01  7.14448013E+00
  20   20   11     O    8   --   9.54668835E+01  9.07614984E+00 -3.57747095E-01  7.09591877E+00
  21   21   12     O    8   --   1.06303741E+02  9.20243656E+00  3.01284797E-02  7.16675003E+00
  22   22   13     O    8   --   8.39219941E+01  9.14928132E+00 -2.51139906E-02  7.02702877E+00
  23   23   11     O    8   --   9.54668835E+01  9.07614984E+00 -3.57747095E-01  7.09591877E+00
  24   24   13     O    8   --   8.39219941E+01  9.14928132E+00 -2.51139906E-02  7.02702877E+00
  25   25   14     O    8   --   9.29860783E+01  9.17081674E+00  2.58559517E-01  7.17162541E+00
  26   26   14     O    8   --   9.29860783E+01  9.17081674E+00  2.58559517E-01  7.17162541E+00
  27   27   10     O    8   --   9.17674657E+01  9.17176182E+00 -2.07441154E-01  7.14448013E+00
  28   28   12     O    8   --   1.06303741E+02  9.20243656E+00  3.01284797E-02  7.16675003E+00
  29   29   15     O    8   --   9.10341305E+01  9.17453502E+00 -1.80858190E-01  7.16683292E+00
  30   30   15     O    8   --   9.10341305E+01  9.17453502E+00 -1.80858190E-01  7.16683292E+00
  31   31   16     O    8   --   9.50809232E+01  9.18979215E+00 -1.74389077E-01  7.16407355E+00
  32   32   16     O    8   --   9.50809232E+01  9.18979215E+00 -1.74389077E-01  7.16407355E+00
  33   33   17     Mg   12  --   3.21756573E+01  1.01654606E+01  4.80003787E-01  2.91892696E-01
  34   34   17     Mg   12  --   3.21756573E+01  1.01654606E+01  4.80003787E-01  2.91892696E-01
  35   35   18     Mg   12  --   3.35340305E+01  1.01502993E+01 -1.82701350E-02  2.79176139E-01
  36   36   18     Mg   12  --   3.35340305E+01  1.01502993E+01 -1.82701350E-02  2.79176139E-01
  37   37   19     Cu   29  --   9.22624261E+01  2.74911938E+01 -5.41567846E-02  1.02430743E+01
  38   38   19     Cu   29  --   9.22624261E+01  2.74911938E+01 -5.41567846E-02  1.02430743E+01
  39   39   20     Cu   29  --   1.01090739E+02  2.73969949E+01  1.39302242E-01  1.03049063E+01
  40   40   20     Cu   29  --   1.01090739E+02  2.73969949E+01  1.39302242E-01  1.03049063E+01
  41   41   21     Cu   29  --   8.92832691E+01  2.72185102E+01  1.84131892E-02  1.02356890E+01
  42   42   21     Cu   29  --   8.92832691E+01  2.72185102E+01  1.84131892E-02  1.02356890E+01
  43   43   22     Cu   29  --   9.74426560E+01  2.75354788E+01 -3.61535442E-01  1.03200174E+01
  44   44   22     Cu   29  --   9.74426560E+01  2.75354788E+01 -3.61535442E-01  1.03200174E+01
  45   45   23     Se   34  --   1.05606634E+02  3.33827844E+01  2.65851015E-01  4.04123513E+00
  46   46   23     Se   34  --   1.05606634E+02  3.33827844E+01  2.65851015E-01  4.04123513E+00
  47   47   24     Se   34  --   1.06028505E+02  3.07156039E+01  7.39551049E-03  4.02096860E+00
  48   48   24     Se   34  --   1.06028505E+02  3.07156039E+01  7.39551048E-03  4.02096860E+00
  49   49   25     Se   34  --   1.00729999E+02  3.06675161E+01 -1.96427374E-02  4.01955903E+00
  50   50   25     Se   34  --   1.00729999E+02  3.06675161E+01 -1.96427375E-02  4.01955903E+00
  51   51   26     Se   34  --   1.04822349E+02  3.08254030E+01  1.47931384E-01  4.04545917E+00
  52   52   26     Se   34  --   1.04822349E+02  3.08254030E+01  1.47931384E-01  4.04545917E+00
  53   53   27     Se   34  --   1.04711107E+02  3.25156556E+01  7.41880220E-01  4.05254533E+00
  54   54   27     Se   34  --   1.04711107E+02  3.25156556E+01  7.41880220E-01  4.05254533E+00
  55   55   28     Se   34  --   1.02121469E+02  3.09965544E+01  5.57754790E-02  4.02059071E+00
  56   56   28     Se   34  --   1.02121469E+02  3.09965544E+01  5.57754790E-02  4.02059071E+00
------------------------------------------------------------------------------------------------
  Sum                            5.14135506E+03  9.30963336E+02 -5.42332151E-12  3.60000002E+02
```

critic2 took 13.7 s, reading the grids included, with 16 threads (AMD EPYC).

The basins hold 360.000 of the cell's 360 valence electrons, and fill 761.87 of its 761.87 Å³. An atom's charge is the valence count that the calculation gives it, less the electrons N in its basin. Its radius is that of a sphere of the basin's volume.

| Site | Atoms | Fractional position | Valence | N | Charge (e) | Volume (Å³) | Radius (Å) |
| --- | --- | --- | --- | --- | --- | --- | --- |
| Mg1 | 2 | 0.899 0.775 0.104 | 2 | 0.292 | +1.708 | 4.77 | 1.04 |
| Mg2 | 2 | 0.399 0.277 0.592 | 2 | 0.279 | +1.721 | 4.97 | 1.06 |
| Cu1 | 2 | 0.808 0.998 0.334 | 11 | 10.243 | +0.757 | 13.67 | 1.48 |
| Cu2 | 2 | 0.191 0.310 0.338 | 11 | 10.305 | +0.695 | 14.98 | 1.53 |
| Cu3 | 2 | 0.321 0.495 0.842 | 11 | 10.236 | +0.764 | 13.23 | 1.47 |
| Cu4 | 2 | 0.703 0.810 0.858 | 11 | 10.320 | +0.680 | 14.44 | 1.51 |
| Se1 | 2 | 0.909 0.182 0.141 | 6 | 4.041 | +1.959 | 15.65 | 1.55 |
| Se2 | 2 | 0.253 0.917 0.398 | 6 | 4.021 | +1.979 | 15.71 | 1.55 |
| Se3 | 2 | 0.982 0.647 0.373 | 6 | 4.020 | +1.980 | 14.93 | 1.53 |
| Se4 | 2 | 0.418 0.686 0.659 | 6 | 4.045 | +1.955 | 15.53 | 1.55 |
| Se5 | 2 | 0.750 0.446 0.892 | 6 | 4.053 | +1.947 | 15.52 | 1.55 |
| Se6 | 2 | 0.515 0.140 0.883 | 6 | 4.021 | +1.979 | 15.13 | 1.53 |
| O1 | 2 | 0.853 0.708 0.263 | 6 | 7.186 | -1.186 | 12.41 | 1.44 |
| O2 | 2 | 0.697 0.961 0.466 | 6 | 7.147 | -1.147 | 13.52 | 1.48 |
| O3 | 2 | 0.976 0.321 0.263 | 6 | 7.092 | -1.092 | 14.57 | 1.51 |
| O4 | 2 | 0.353 0.747 0.413 | 6 | 7.148 | -1.148 | 15.26 | 1.54 |
| O5 | 2 | 0.940 0.148 0.557 | 6 | 7.018 | -1.018 | 12.95 | 1.46 |
| O6 | 2 | 0.408 0.314 0.414 | 6 | 7.154 | -1.154 | 14.09 | 1.50 |
| O7 | 2 | 0.934 0.008 0.204 | 6 | 7.161 | -1.161 | 13.73 | 1.49 |
| O8 | 2 | 0.155 0.370 0.531 | 6 | 7.141 | -1.141 | 14.99 | 1.53 |
| O9 | 2 | 0.459 0.148 0.740 | 6 | 7.141 | -1.141 | 13.59 | 1.48 |
| O10 | 2 | 0.180 0.469 0.964 | 6 | 7.144 | -1.144 | 13.60 | 1.48 |
| O11 | 2 | 0.483 0.802 0.794 | 6 | 7.096 | -1.096 | 14.15 | 1.50 |
| O12 | 2 | 0.859 0.277 0.864 | 6 | 7.167 | -1.167 | 15.75 | 1.56 |
| O13 | 2 | 0.431 0.639 0.062 | 6 | 7.027 | -1.027 | 12.44 | 1.44 |
| O14 | 2 | 0.920 0.830 0.936 | 6 | 7.172 | -1.172 | 13.78 | 1.49 |
| O15 | 2 | 0.436 0.497 0.704 | 6 | 7.167 | -1.167 | 13.49 | 1.48 |
| O16 | 2 | 0.660 0.851 0.052 | 6 | 7.164 | -1.164 | 14.09 | 1.50 |

For an error bar the charges were found again in r²SCAN with lighter settings: 500 eV, a 2×2×1 mesh, a grid of 120×120×160 points and no rVV10.

```
* Integrated atomic properties
# Integrable properties 1 to 4
# Id   cp   ncp   Name  Z   mult     Volume            Pop             Lap          electrons
  1    1    1      O    8   --   8.36776361E+01  9.24553796E+00 -6.12460272E-01  7.18515274E+00
  2    2    1      O    8   --   8.36776361E+01  9.24553796E+00 -6.12460272E-01  7.18515274E+00
  3    3    2      O    8   --   9.12121555E+01  9.11557959E+00  6.27048102E-02  7.14540545E+00
  4    4    3      O    8   --   9.83567135E+01  9.09762956E+00  4.26955067E-01  7.09113111E+00
  5    5    4      O    8   --   1.03006685E+02  9.15634339E+00 -2.31769065E-01  7.14679424E+00
  6    6    5      O    8   --   8.73822297E+01  9.04329006E+00  4.90835276E-02  7.01807182E+00
  7    7    3      O    8   --   9.83567135E+01  9.09762956E+00  4.26955067E-01  7.09113111E+00
  8    8    5      O    8   --   8.73822297E+01  9.04329006E+00  4.90835276E-02  7.01807182E+00
  9    9    6      O    8   --   9.50245916E+01  9.15622330E+00 -1.27073810E-01  7.15222021E+00
  10   10   6      O    8   --   9.50245916E+01  9.15622330E+00 -1.27073810E-01  7.15222021E+00
  11   11   2      O    8   --   9.12121555E+01  9.11557959E+00  6.27048102E-02  7.14540545E+00
  12   12   4      O    8   --   1.03006685E+02  9.15634339E+00 -2.31769065E-01  7.14679424E+00
  13   13   7      O    8   --   9.26066527E+01  9.19464690E+00  1.12714728E-01  7.15907983E+00
  14   14   7      O    8   --   9.26066527E+01  9.19464690E+00  1.12714728E-01  7.15907983E+00
  15   15   8      O    8   --   1.01043407E+02  9.12731034E+00  1.50035795E+00  7.13995950E+00
  16   16   8      O    8   --   1.01043407E+02  9.12731034E+00  1.50035795E+00  7.13995950E+00
  17   17   9      O    8   --   9.17130616E+01  9.15605808E+00 -7.29015614E-01  7.13932469E+00
  18   18   9      O    8   --   9.17130616E+01  9.15605808E+00 -7.29015614E-01  7.13932469E+00
  19   19   10     O    8   --   9.17634171E+01  9.14375062E+00  8.71452276E-02  7.14315010E+00
  20   20   11     O    8   --   9.54581187E+01  9.21339415E+00 -4.84427114E-01  7.09393869E+00
  21   21   12     O    8   --   1.06324700E+02  9.23112290E+00 -2.43447346E-01  7.16597802E+00
  22   22   13     O    8   --   8.38778835E+01  9.04575315E+00 -5.98119058E-02  7.02697529E+00
  23   23   11     O    8   --   9.54581187E+01  9.21339415E+00 -4.84427114E-01  7.09393869E+00
  24   24   13     O    8   --   8.38778835E+01  9.04575315E+00 -5.98119058E-02  7.02697529E+00
  25   25   14     O    8   --   9.29553958E+01  9.15659462E+00  1.06815798E-01  7.17009412E+00
  26   26   14     O    8   --   9.29553958E+01  9.15659462E+00  1.06815798E-01  7.17009412E+00
  27   27   10     O    8   --   9.17634171E+01  9.14375062E+00  8.71452277E-02  7.14315010E+00
  28   28   12     O    8   --   1.06324700E+02  9.23112290E+00 -2.43447346E-01  7.16597802E+00
  29   29   15     O    8   --   9.09725657E+01  9.14484806E+00  4.19832052E-02  7.16522734E+00
  30   30   15     O    8   --   9.09725657E+01  9.14484806E+00  4.19832052E-02  7.16522734E+00
  31   31   16     O    8   --   9.51260919E+01  9.19849184E+00 -3.59985281E-02  7.16395295E+00
  32   32   16     O    8   --   9.51260919E+01  9.19849184E+00 -3.59985281E-02  7.16395295E+00
  33   33   17     Mg   12  --   3.23609848E+01  1.02279547E+01  2.52272979E-01  2.93523675E-01
  34   34   17     Mg   12  --   3.23609848E+01  1.02279547E+01  2.52272979E-01  2.93523675E-01
  35   35   18     Mg   12  --   3.36958916E+01  1.03146947E+01  5.10744811E-01  2.80437751E-01
  36   36   18     Mg   12  --   3.36958916E+01  1.03146947E+01  5.10744811E-01  2.80437751E-01
  37   37   19     Cu   29  --   9.22987957E+01  2.73344018E+01 -2.47521757E-02  1.02453316E+01
  38   38   19     Cu   29  --   9.22987957E+01  2.73344018E+01 -2.47521757E-02  1.02453316E+01
  39   39   20     Cu   29  --   1.01117473E+02  3.24296282E+01 -3.06125448E+00  1.03062438E+01
  40   40   20     Cu   29  --   1.01117473E+02  3.24296282E+01 -3.06125448E+00  1.03062438E+01
  41   41   21     Cu   29  --   8.93157487E+01  2.67459677E+01 -8.93775631E-02  1.02371245E+01
  42   42   21     Cu   29  --   8.93157487E+01  2.67459677E+01 -8.93775631E-02  1.02371245E+01
  43   43   22     Cu   29  --   9.75961068E+01  2.73394244E+01  1.22422224E-01  1.03218411E+01
  44   44   22     Cu   29  --   9.75961068E+01  2.73394244E+01  1.22422224E-01  1.03218411E+01
  45   45   23     Se   34  --   1.05591268E+02  3.14888605E+01  2.52308194E-02  4.04286520E+00
  46   46   23     Se   34  --   1.05591268E+02  3.14888605E+01  2.52308194E-02  4.04286520E+00
  47   47   24     Se   34  --   1.05944792E+02  3.07709025E+01  1.23544960E+00  4.02221997E+00
  48   48   24     Se   34  --   1.05944792E+02  3.07709025E+01  1.23544960E+00  4.02221997E+00
  49   49   25     Se   34  --   1.00705711E+02  3.15210217E+01  3.87984312E-01  4.02047416E+00
  50   50   25     Se   34  --   1.00705711E+02  3.15210217E+01  3.87984312E-01  4.02047416E+00
  51   51   26     Se   34  --   1.04813529E+02  3.07770571E+01 -4.21653734E-01  4.04754729E+00
  52   52   26     Se   34  --   1.04813529E+02  3.07770571E+01 -4.21653734E-01  4.04754729E+00
  53   53   27     Se   34  --   1.04671751E+02  3.09097989E+01  2.37838377E-02  4.05348683E+00
  54   54   27     Se   34  --   1.04671751E+02  3.09097989E+01  2.37838376E-02  4.05348683E+00
  55   55   28     Se   34  --   1.02064173E+02  3.15526567E+01  1.17539271E+00  4.02244831E+00
  56   56   28     Se   34  --   1.02064173E+02  3.15526567E+01  1.17539271E+00  4.02244831E+00
------------------------------------------------------------------------------------------------
  Sum                            5.14135506E+03  9.35677887E+02 -2.06989981E-12  3.60000001E+02
```

critic2 took 9.1 s, reading the grids included, with 16 threads (AMD EPYC).

Then they were found with those settings in the hybrid HSE06.

```
       N       E                     dE             d eps       ncg     rms          rms(c)
DAV:   1    -0.368760931791E+03   -0.36876E+03   -0.54438E+00  2796   0.143E+01    0.330E+00
DAV:   2    -0.368731159540E+03    0.29772E-01   -0.19983E+00  2132   0.108E+01    0.374E+00
DAV:   3    -0.368724770156E+03    0.63894E-02   -0.48118E-01  2960   0.292E+00    0.331E+00
DAV:   4    -0.368720358561E+03    0.44116E-02   -0.59689E-02  2420   0.100E+00    0.254E+00
DAV:   5    -0.368713323437E+03    0.70351E-02   -0.17828E-02  2256   0.656E-01    0.167E+00
DAV:   6    -0.368710600692E+03    0.27227E-02   -0.51797E-03  1780   0.258E-01    0.117E+00
DAV:   7    -0.368709003534E+03    0.15972E-02   -0.12867E-03  1144   0.172E-01    0.856E-01
DAV:   8    -0.368708182140E+03    0.82139E-03   -0.11974E-03  1084   0.149E-01    0.640E-01
DAV:   9    -0.368707783574E+03    0.39857E-03   -0.83503E-04  1064   0.133E-01    0.475E-01
DAV:  10    -0.368707597383E+03    0.18619E-03   -0.70206E-04   996   0.114E-01    0.348E-01
DAV:  11    -0.368707521541E+03    0.75842E-04   -0.54540E-04   948   0.101E-01    0.254E-01
DAV:  12    -0.368707497876E+03    0.23665E-04   -0.41984E-04   936   0.858E-02    0.185E-01
DAV:  13    -0.368707497329E+03    0.54710E-06   -0.31027E-04   924   0.737E-02    0.135E-01
DAV:  14    -0.368707505502E+03   -0.81732E-05   -0.23063E-04   908   0.614E-02
   1 F= -.36870751E+03 E0= -.36870751E+03  d E =-.110875E-11
```

```
* Integrated atomic properties
# Integrable properties 1 to 4
# Id   cp   ncp   Name  Z   mult     Volume            Pop             Lap          electrons
  1    1    1      O    8   --   8.40116381E+01  9.25532863E+00 -5.79247920E-01  7.19481710E+00
  2    2    1      O    8   --   8.40116386E+01  9.25532858E+00 -5.79247990E-01  7.19481710E+00
  3    3    2      O    8   --   9.17418625E+01  9.12578181E+00  2.86409079E-03  7.15552559E+00
  4    4    3      O    8   --   9.94565569E+01  9.11607303E+00  3.79624537E-01  7.10920727E+00
  5    5    4      O    8   --   1.03528155E+02  9.17217697E+00 -2.28747251E-01  7.16265176E+00
  6    6    5      O    8   --   8.81645271E+01  9.06658633E+00  5.08501270E-02  7.04096768E+00
  7    7    3      O    8   --   9.94565535E+01  9.11607299E+00  3.79623958E-01  7.10920728E+00
  8    8    5      O    8   --   8.81645212E+01  9.06658635E+00  5.08500803E-02  7.04096767E+00
  9    9    6      O    8   --   9.55866764E+01  9.16854058E+00 -1.91435258E-01  7.16425002E+00
  10   10   6      O    8   --   9.55866809E+01  9.16854072E+00 -1.91435664E-01  7.16425023E+00
  11   11   2      O    8   --   9.17418616E+01  9.12578183E+00  2.86397472E-03  7.15552558E+00
  12   12   4      O    8   --   1.03528153E+02  9.17217685E+00 -2.28747090E-01  7.16265170E+00
  13   13   7      O    8   --   9.31863464E+01  9.20511259E+00  1.11113685E-01  7.16929519E+00
  14   14   7      O    8   --   9.31863479E+01  9.20511257E+00  1.11113735E-01  7.16929523E+00
  15   15   8      O    8   --   1.01590388E+02  9.13876414E+00  1.46466973E+00  7.15137523E+00
  16   16   8      O    8   --   1.01590384E+02  9.13876408E+00  1.46467021E+00  7.15137510E+00
  17   17   9      O    8   --   9.22764478E+01  9.17158666E+00 -7.45982060E-01  7.15468110E+00
  18   18   9      O    8   --   9.22764461E+01  9.17158672E+00 -7.45981778E-01  7.15468103E+00
  19   19   10     O    8   --   9.22877294E+01  9.15418092E+00  1.45468393E-01  7.15344020E+00
  20   20   11     O    8   --   9.65067083E+01  9.23204992E+00 -4.58261649E-01  7.11230699E+00
  21   21   12     O    8   --   1.06909886E+02  9.24644528E+00 -2.97027361E-01  7.18130147E+00
  22   22   13     O    8   --   8.45968218E+01  9.06949151E+00 -9.26139274E-02  7.05020339E+00
  23   23   11     O    8   --   9.65067141E+01  9.23205002E+00 -4.58261986E-01  7.11230700E+00
  24   24   13     O    8   --   8.45968232E+01  9.06949145E+00 -9.26136898E-02  7.05020339E+00
  25   25   14     O    8   --   9.34730919E+01  9.16826219E+00  4.68739057E-02  7.18149575E+00
  26   26   14     O    8   --   9.34730936E+01  9.16826225E+00  4.68738373E-02  7.18149584E+00
  27   27   10     O    8   --   9.22877269E+01  9.15418090E+00  1.45468038E-01  7.15344017E+00
  28   28   12     O    8   --   1.06909884E+02  9.24644519E+00 -2.97027223E-01  7.18130135E+00
  29   29   15     O    8   --   9.14274872E+01  9.15544875E+00  6.39334706E-02  7.17549641E+00
  30   30   15     O    8   --   9.14274853E+01  9.15544866E+00  6.39334323E-02  7.17549623E+00
  31   31   16     O    8   --   9.56255959E+01  9.21010701E+00 -5.56274758E-02  7.17547055E+00
  32   32   16     O    8   --   9.56255988E+01  9.21010701E+00 -5.56274772E-02  7.17547070E+00
  33   33   17     Mg   12  --   3.24662876E+01  1.02339493E+01  2.44787383E-01  2.98878123E-01
  34   34   17     Mg   12  --   3.24662879E+01  1.02339493E+01  2.44787680E-01  2.98878148E-01
  35   35   18     Mg   12  --   3.38013949E+01  1.03200856E+01  5.23425426E-01  2.85227017E-01
  36   36   18     Mg   12  --   3.38013941E+01  1.03200856E+01  5.23425356E-01  2.85226999E-01
  37   37   19     Cu   29  --   9.13521435E+01  2.73581535E+01 -3.77840049E-02  1.02689455E+01
  38   38   19     Cu   29  --   9.13521453E+01  2.73581536E+01 -3.77836261E-02  1.02689457E+01
  39   39   20     Cu   29  --   9.98800327E+01  3.24419923E+01 -2.94665534E+00  1.03183764E+01
  40   40   20     Cu   29  --   9.98800310E+01  3.24419922E+01 -2.94665747E+00  1.03183765E+01
  41   41   21     Cu   29  --   8.85094608E+01  2.67735033E+01 -8.48655560E-02  1.02644546E+01
  42   42   21     Cu   29  --   8.85094571E+01  2.67735033E+01 -8.48656822E-02  1.02644547E+01
  43   43   22     Cu   29  --   9.65290831E+01  2.73538650E+01  5.94518105E-02  1.03363811E+01
  44   44   22     Cu   29  --   9.65290811E+01  2.73538651E+01  5.94483812E-02  1.03363810E+01
  45   45   23     Se   34  --   1.04564723E+02  3.14370986E+01  2.55906305E-02  3.99199102E+00
  46   46   23     Se   34  --   1.04564723E+02  3.14370986E+01  2.55903017E-02  3.99199094E+00
  47   47   24     Se   34  --   1.05141602E+02  3.07196840E+01  1.41592196E+00  3.97199120E+00
  48   48   24     Se   34  --   1.05141602E+02  3.07196841E+01  1.41592397E+00  3.97199111E+00
  49   49   25     Se   34  --   9.96844681E+01  3.14711686E+01  3.95178976E-01  3.97137645E+00
  50   50   25     Se   34  --   9.96844685E+01  3.14711685E+01  3.95179121E-01  3.97137634E+00
  51   51   26     Se   34  --   1.03716526E+02  3.07225928E+01 -4.44530237E-01  3.99394460E+00
  52   52   26     Se   34  --   1.03716524E+02  3.07225929E+01 -4.44530321E-01  3.99394468E+00
  53   53   27     Se   34  --   1.03606578E+02  3.08515970E+01  2.50417778E-02  3.99626629E+00
  54   54   27     Se   34  --   1.03606572E+02  3.08515969E+01  2.50451408E-02  3.99626627E+00
  55   55   28     Se   34  --   1.01055321E+02  3.14991116E+01  1.20798249E+00  3.96968250E+00
  56   56   28     Se   34  --   1.01055320E+02  3.14991115E+01  1.20798244E+00  3.96968244E+00
------------------------------------------------------------------------------------------------
  Sum                            5.14135506E+03  9.35677476E+02 -8.54005755E-12  3.60000001E+02
```

The error bar is the root of the sum of the squares of the two changes in each element's mean. It covers the settings and the choice between these two functionals, and not the choice of how to divide space.

| Element | First run (e) | Lighter settings (e) | HSE06 (e) | ± |
| --- | --- | --- | --- | --- |
| Mg | +1.714 | +1.713 | +1.708 | 0.005 |
| Cu | +0.724 | +0.722 | +0.703 | 0.020 |
| Se | +1.967 | +1.965 | +2.017 | 0.052 |
| O | -1.133 | -1.132 | -1.146 | 0.014 |

Hirshfeld's rule divides space otherwise. It shares the density at each point among the atoms in proportion to their free, neutral densities, and usually gives smaller charges. Here it was applied to the smooth valence density of the first run.

```
* Integrated atomic properties
# Integrable properties 1 to 4
# Id   cp   ncp   Name  Z   mult     Volume            Pop             Lap          electrons
  1    1    1      O    8   --   5.43854371E+01  8.28159899E+00 -2.28536273E+00  6.23760915E+00
  2    2    1      O    8   --   5.43854371E+01  8.28159899E+00 -2.28536273E+00  6.23760915E+00
  3    3    2      O    8   --   5.84806672E+01  8.25894568E+00 -2.09991011E+00  6.24436341E+00
  4    4    3      O    8   --   6.60642788E+01  8.29618713E+00 -1.81465354E+00  6.29090104E+00
  5    5    4      O    8   --   6.77303762E+01  8.30310595E+00 -2.04042618E+00  6.27386640E+00
  6    6    5      O    8   --   6.10993289E+01  8.22821757E+00 -2.13430730E+00  6.20034873E+00
  7    7    3      O    8   --   6.60642788E+01  8.29618713E+00 -1.81465354E+00  6.29090104E+00
  8    8    5      O    8   --   6.10993289E+01  8.22821757E+00 -2.13430730E+00  6.20034873E+00
  9    9    6      O    8   --   5.92913649E+01  8.27615439E+00 -2.09583683E+00  6.25107161E+00
  10   10   6      O    8   --   5.92913649E+01  8.27615439E+00 -2.09583683E+00  6.25107161E+00
  11   11   2      O    8   --   5.84806672E+01  8.25894568E+00 -2.09991011E+00  6.24436341E+00
  12   12   4      O    8   --   6.77303762E+01  8.30310595E+00 -2.04042618E+00  6.27386640E+00
  13   13   7      O    8   --   5.98722288E+01  8.29646853E+00 -2.07839851E+00  6.25266591E+00
  14   14   7      O    8   --   5.98722288E+01  8.29646853E+00 -2.07839851E+00  6.25266591E+00
  15   15   8      O    8   --   6.48533880E+01  8.29531582E+00 -2.06667774E+00  6.25846257E+00
  16   16   8      O    8   --   6.48533880E+01  8.29531582E+00 -2.06667774E+00  6.25846257E+00
  17   17   9      O    8   --   6.06061948E+01  8.31521042E+00 -2.10608149E+00  6.25094536E+00
  18   18   9      O    8   --   6.06061948E+01  8.31521042E+00 -2.10608149E+00  6.25094536E+00
  19   19   10     O    8   --   5.94477165E+01  8.29704488E+00 -2.09633945E+00  6.24871001E+00
  20   20   11     O    8   --   6.49587478E+01  8.29503703E+00 -1.81551221E+00  6.29653043E+00
  21   21   12     O    8   --   6.76995416E+01  8.33650985E+00 -2.09907323E+00  6.27726771E+00
  22   22   13     O    8   --   5.88027492E+01  8.34998184E+00 -2.16704228E+00  6.20761777E+00
  23   23   11     O    8   --   6.49587478E+01  8.29503703E+00 -1.81551221E+00  6.29653043E+00
  24   24   13     O    8   --   5.88027492E+01  8.34998184E+00 -2.16704228E+00  6.20761777E+00
  25   25   14     O    8   --   5.84480484E+01  8.27441775E+00 -2.12181767E+00  6.25284796E+00
  26   26   14     O    8   --   5.84480484E+01  8.27441775E+00 -2.12181767E+00  6.25284796E+00
  27   27   10     O    8   --   5.94477165E+01  8.29704488E+00 -2.09633945E+00  6.24871001E+00
  28   28   12     O    8   --   6.76995416E+01  8.33650985E+00 -2.09907323E+00  6.27726771E+00
  29   29   15     O    8   --   5.89060614E+01  8.28857611E+00 -2.10806997E+00  6.25986680E+00
  30   30   15     O    8   --   5.89060614E+01  8.28857611E+00 -2.10806997E+00  6.25986680E+00
  31   31   16     O    8   --   6.10901006E+01  8.30569498E+00 -2.14210080E+00  6.25744727E+00
  32   32   16     O    8   --   6.10901006E+01  8.30569498E+00 -2.14210080E+00  6.25744727E+00
  33   33   17     Mg   12  --   1.09715715E+02  1.16300808E+01  4.33645766E+00  1.79144310E+00
  34   34   17     Mg   12  --   1.09715715E+02  1.16300808E+01  4.33645766E+00  1.79144310E+00
  35   35   18     Mg   12  --   1.11976480E+02  1.15946206E+01  4.34862709E+00  1.75397699E+00
  36   36   18     Mg   12  --   1.11976480E+02  1.15946206E+01  4.34862709E+00  1.75397699E+00
  37   37   19     Cu   29  --   1.17008605E+02  2.80277753E+01  1.30676357E+00  1.07797915E+01
  38   38   19     Cu   29  --   1.17008605E+02  2.80277753E+01  1.30676357E+00  1.07797915E+01
  39   39   20     Cu   29  --   1.27123699E+02  2.78989995E+01  1.15328981E+00  1.08095470E+01
  40   40   20     Cu   29  --   1.27123699E+02  2.78989995E+01  1.15328981E+00  1.08095470E+01
  41   41   21     Cu   29  --   1.13878535E+02  2.77652686E+01  1.32230817E+00  1.07827208E+01
  42   42   21     Cu   29  --   1.13878535E+02  2.77652686E+01  1.32230817E+00  1.07827208E+01
  43   43   22     Cu   29  --   1.21015314E+02  2.80315277E+01  1.08997569E+00  1.08177492E+01
  44   44   22     Cu   29  --   1.21015314E+02  2.80315277E+01  1.08997569E+00  1.08177492E+01
  45   45   23     Se   34  --   1.48806384E+02  3.48517694E+01  3.24692451E+00  5.55675300E+00
  46   46   23     Se   34  --   1.48806384E+02  3.48517694E+01  3.24692451E+00  5.55675300E+00
  47   47   24     Se   34  --   1.49705129E+02  3.21693770E+01  3.28291014E+00  5.51929713E+00
  48   48   24     Se   34  --   1.49705129E+02  3.21693770E+01  3.28291014E+00  5.51929713E+00
  49   49   25     Se   34  --   1.46789618E+02  3.21191666E+01  3.32674293E+00  5.51541780E+00
  50   50   25     Se   34  --   1.46789618E+02  3.21191666E+01  3.32674293E+00  5.51541780E+00
  51   51   26     Se   34  --   1.48658606E+02  3.22880684E+01  3.31009312E+00  5.55433512E+00
  52   52   26     Se   34  --   1.48658606E+02  3.22880684E+01  3.31009312E+00  5.55433512E+00
  53   53   27     Se   34  --   1.46487013E+02  3.39404392E+01  3.20528439E+00  5.52227392E+00
  54   54   27     Se   34  --   1.46487013E+02  3.39404392E+01  3.20528439E+00  5.52227392E+00
  55   55   28     Se   34  --   1.47776201E+02  3.24661080E+01  3.34223294E+00  5.53617318E+00
  56   56   28     Se   34  --   1.47776201E+02  3.24661080E+01  3.34223294E+00  5.53617318E+00
------------------------------------------------------------------------------------------------
  Sum                            5.14135506E+03  9.30963336E+02 -1.14789955E-10  3.60000002E+02
```

critic2 took 27.5 s, reading the grids included, with 16 threads (AMD EPYC).

| Element | Valence | Mean N | Hirshfeld charge (e) | Bader charge (e) |
| --- | --- | --- | --- | --- |
| Mg | 2 | 1.773 | +0.227 | +1.714 |
| Cu | 11 | 10.797 | +0.203 | +0.724 |
| Se | 6 | 5.534 | +0.466 | +1.967 |
| O | 6 | 6.254 | -0.254 | -1.133 |

The nominal charges are oxidation states that were assumed with the composition, and not calculated, so they need not be this structure's. Against them the mean Bader charges are Mg +1.71 for +2 (86%), Cu +0.72 for +1 (72%), Se +1.97 for +4 (49%) and O -1.13 for -2 (57%).

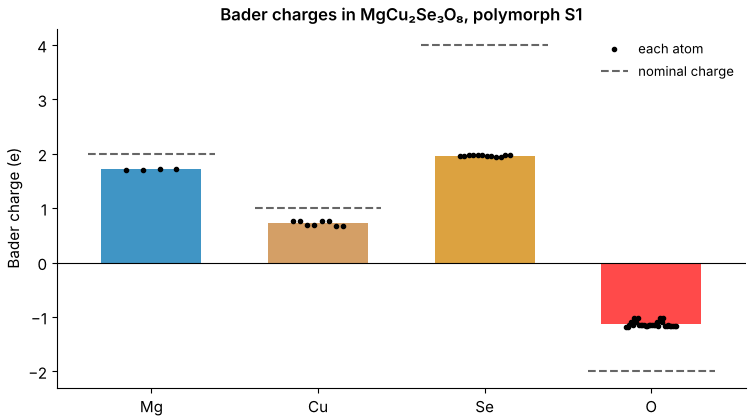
The Bader charge of each atom (dots) and each element's mean (bars), with the assumed nominal charges (dashed).

Neighbours are pairs with no third atom in the sphere that they span, and within 1.2 times either atom's nearest distance, with each distance scaled by the two covalent radii. A contact with under a fifth of the density of the densest one between the same elements is left out, as is one whose line dips twice. Along each pair's straight line the density of all electrons was interpolated, and its least value found. That lies close to the bond critical point of an unbent bond. It is low where closed shells touch, and higher where electrons are shared. Its place divides the distance into two radii.

| Pair | Distance (Å) | In the cell | Least density (e/Å³) | First radius (Å) | Second radius (Å) |
| --- | --- | --- | --- | --- | --- |
| Se6–O9 | 1.648 | 2 | 1.591 | 0.79 | 0.86 |
| Se2–O4 | 1.660 | 2 | 1.569 | 0.80 | 0.86 |
| Se3–O8 | 1.668 | 2 | 1.543 | 0.80 | 0.87 |
| Se5–O12 | 1.673 | 2 | 1.517 | 0.80 | 0.87 |
| Se6–O16 | 1.676 | 2 | 1.507 | 0.80 | 0.87 |
| Se3–O1 | 1.692 | 2 | 1.462 | 0.81 | 0.88 |
| Se1–O3 | 1.700 | 2 | 1.445 | 0.82 | 0.88 |
| Se4–O11 | 1.705 | 2 | 1.428 | 0.82 | 0.89 |
| Se2–O2 | 1.710 | 2 | 1.409 | 0.82 | 0.89 |
| Se5–O10 | 1.712 | 2 | 1.407 | 0.82 | 0.89 |
| Se1–O7 | 1.727 | 2 | 1.366 | 0.83 | 0.90 |
| Se1–O14 | 1.729 | 2 | 1.351 | 0.83 | 0.90 |
| Se4–O6 | 1.729 | 2 | 1.355 | 0.83 | 0.90 |
| Se4–O15 | 1.740 | 2 | 1.327 | 0.84 | 0.90 |
| Se5–O13 | 1.812 | 2 | 1.141 | 0.87 | 0.94 |
| Se2–O5 | 1.824 | 2 | 1.107 | 0.88 | 0.95 |
| Se3–O5 | 1.853 | 2 | 1.042 | 0.89 | 0.96 |
| Se6–O13 | 1.892 | 2 | 0.956 | 0.93 | 0.96 |
| Cu4–O11 | 1.870 | 2 | 0.741 | 0.92 | 0.95 |
| Cu2–O3 | 1.879 | 2 | 0.720 | 0.92 | 0.96 |
| Cu2–O6 | 1.882 | 2 | 0.710 | 0.92 | 0.96 |
| Cu4–O14 | 1.892 | 2 | 0.699 | 0.93 | 0.96 |
| Cu1–O7 | 1.897 | 2 | 0.689 | 0.93 | 0.97 |
| Cu3–O15 | 1.908 | 2 | 0.675 | 0.93 | 0.97 |
| Cu1–O2 | 1.910 | 2 | 0.664 | 0.94 | 0.97 |
| Cu3–O10 | 1.931 | 2 | 0.635 | 0.95 | 0.98 |
| Cu2–O8 | 2.212 | 2 | 0.315 | 1.08 | 1.13 |
| Cu4–O16 | 2.237 | 2 | 0.306 | 1.10 | 1.14 |
| Cu2–Cu4 | 2.531 | 2 | 0.287 | 1.27 | 1.27 |
| Mg1–O12 | 2.041 | 2 | 0.274 | 0.90 | 1.14 |
| Mg1–O14 | 2.044 | 2 | 0.281 | 0.88 | 1.17 |
| Mg1–O1 | 2.046 | 2 | 0.277 | 0.88 | 1.17 |
| Mg2–O4 | 2.050 | 2 | 0.276 | 0.88 | 1.17 |
| Mg2–O15 | 2.067 | 2 | 0.268 | 0.89 | 1.18 |
| Mg1–O7 | 2.091 | 2 | 0.250 | 0.90 | 1.19 |
| Mg2–O6 | 2.095 | 2 | 0.245 | 0.90 | 1.19 |
| Mg1–O16 | 2.107 | 2 | 0.234 | 0.91 | 1.20 |
| Mg2–O2 | 2.118 | 2 | 0.225 | 0.91 | 1.21 |
| Mg1–O10 | 2.142 | 2 | 0.213 | 0.92 | 1.22 |
| Mg2–O9 | 2.143 | 2 | 0.199 | 0.92 | 1.22 |
| Mg2–O8 | 2.224 | 2 | 0.181 | 0.96 | 1.27 |

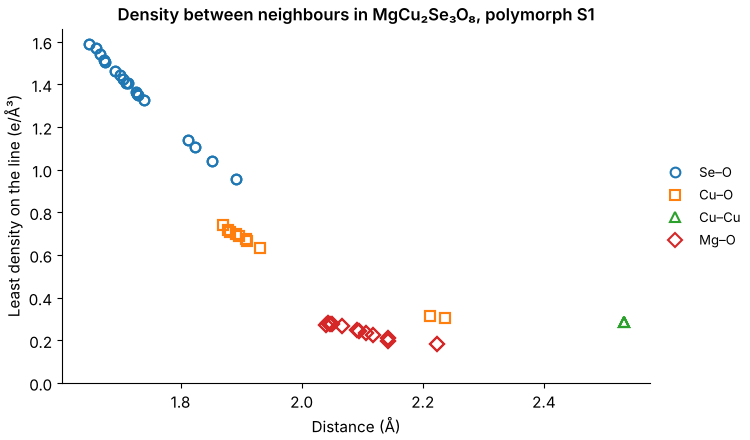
The least electron density on the straight line between each pair of neighbours, against their distance.

This is the density in e/Å³ along the densest contact of each pair of elements, against the share of the way from the first atom to the second.

| Share | Se–O, 1.65 Å | Cu–O, 1.87 Å | Cu–Cu, 2.53 Å | Mg–O, 2.04 Å |
| --- | --- | --- | --- | --- |
| 0.15 | 81.9 | 41.1 | 21.3 | 17.1 |
| 0.20 | 36.9 | 22.1 | 7.6 | 6.98 |
| 0.25 | 14.5 | 10.1 | 2.8 | 2.75 |
| 0.30 | 5.9 | 4.5 | 1.21 | 1.11 |
| 0.35 | 2.9 | 2.12 | 0.637 | 0.504 |
| 0.40 | 1.91 | 1.16 | 0.405 | 0.308 |
| 0.45 | 1.62 | 0.809 | 0.311 | 0.285 |
| 0.50 | 1.61 | 0.746 | 0.287 | 0.356 |
| 0.55 | 1.77 | 0.853 | 0.31 | 0.506 |
| 0.60 | 2.07 | 1.13 | 0.403 | 0.764 |
| 0.65 | 2.54 | 1.62 | 0.635 | 1.2 |
| 0.70 | 3.23 | 2.37 | 1.21 | 1.89 |
| 0.75 | 4.15 | 3.49 | 2.81 | 2.99 |
| 0.80 | 5.26 | 5 | 7.62 | 4.59 |
| 0.85 | 7.18 | 6.89 | 21.3 | 6.61 |

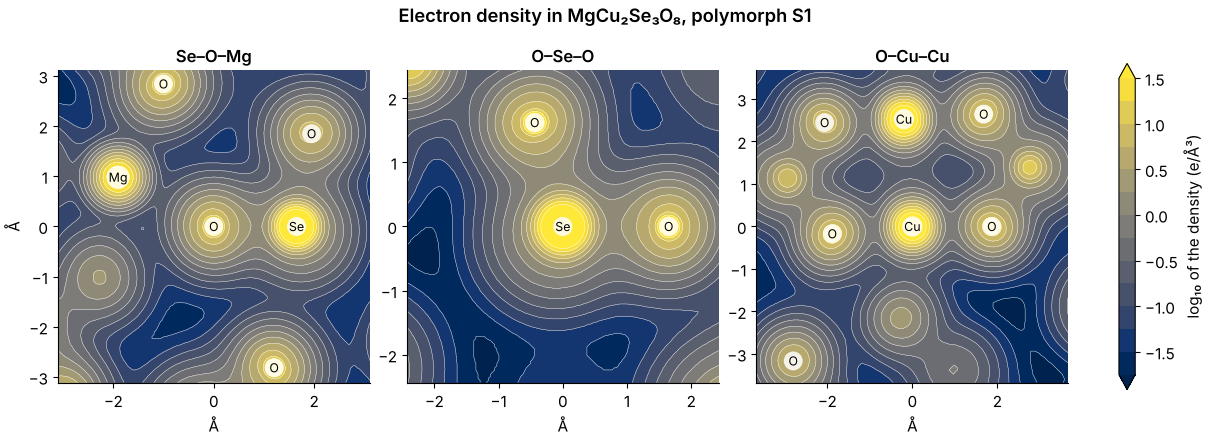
The density of all electrons in planes through Se–O–Mg, O–Se–O and O–Cu–Cu, with contours a quarter of a decade apart. Atoms within 0.35 Å of a plane are labelled.

The electron localisation function, ELF, is near 1 where electrons pair, 0.5 in a uniform gas, and near 0 between closed shells. It was found from the smooth valence orbitals on a grid of 50×50×70 points, so it is only qualitative near a nucleus, and means nothing inside the cores. These are its values along the same lines.

| Share | Se–O | Cu–O | Cu–Cu | Mg–O |
| --- | --- | --- | --- | --- |
| 0.25 | 0.60 | 0.03 | 0.21 | 0.05 |
| 0.30 | 0.65 | 0.07 | 0.27 | 0.15 |
| 0.35 | 0.70 | 0.11 | 0.26 | 0.32 |
| 0.40 | 0.73 | 0.12 | 0.25 | 0.50 |
| 0.45 | 0.75 | 0.13 | 0.26 | 0.65 |
| 0.50 | 0.76 | 0.25 | 0.27 | 0.75 |
| 0.55 | 0.77 | 0.48 | 0.26 | 0.81 |
| 0.60 | 0.78 | 0.70 | 0.24 | 0.85 |
| 0.65 | 0.77 | 0.83 | 0.25 | 0.88 |
| 0.70 | 0.73 | 0.85 | 0.27 | 0.88 |
| 0.75 | 0.66 | 0.82 | 0.21 | 0.87 |

| Pair | Mean ELF where the density is least |
| --- | --- |
| Se–O | 0.74 |
| Cu–O | 0.17 |
| Cu–Cu | 0.27 |
| Mg–O | 0.56 |

Only the outer shell of Mg counts in this ELF, which raises it beside that element even where a bond is ionic. A high value there doesn't show covalent bonding.

Its maxima above 0.6 that lie over 0.45 Å from every nucleus mark bonding pairs, lone pairs, or the closed outer shell of an anion or a cation. One this close to a heavy atom can lie inside its core. In a void with almost no density the function is unreliable. Those over 0.5 Å beyond the nearest atom's covalent radius aren't listed. This is the highest beside each site.

| Nearest site | ELF | Fractional position | Distance (Å) | Next nearest | Its distance (Å) |
| --- | --- | --- | --- | --- | --- |
| Se2 | 0.98 | 0.240 0.960 0.343 | 0.77 | O2 | 2.16 |
| Se6 | 0.98 | 0.580 0.080 0.900 | 0.76 | O9 | 2.13 |
| Se1 | 0.98 | 0.180 0.800 0.900 | 0.85 | O14 | 2.22 |
| Se3 | 0.98 | 0.940 0.420 0.643 | 0.86 | O1 | 2.26 |
| Se4 | 0.98 | 0.320 0.700 0.629 | 0.86 | O15 | 2.19 |
| Se5 | 0.98 | 0.740 0.500 0.843 | 0.77 | O12 | 2.13 |
| O5 | 0.90 | 0.000 0.900 0.429 | 0.65 | Cu1 | 2.05 |
| O13 | 0.89 | 0.480 0.600 0.086 | 0.58 | Cu3 | 1.97 |
| O6 | 0.89 | 0.420 0.320 0.471 | 0.64 | Mg2 | 1.50 |
| O7 | 0.89 | 0.000 0.020 0.229 | 0.58 | Se1 | 1.91 |
| O10 | 0.89 | 0.840 0.600 0.043 | 0.59 | Mg1 | 1.57 |
| O11 | 0.89 | 0.440 0.860 0.800 | 0.60 | Se4 | 1.97 |
| O15 | 0.89 | 0.580 0.560 0.343 | 0.66 | Mg2 | 1.45 |
| O1 | 0.89 | 0.880 0.720 0.214 | 0.64 | Mg1 | 1.43 |
| O3 | 0.89 | 0.080 0.640 0.714 | 0.61 | Se1 | 2.02 |
| O14 | 0.89 | 0.940 0.800 0.986 | 0.65 | Mg1 | 1.46 |
| O2 | 0.88 | 0.340 0.100 0.529 | 0.61 | Mg2 | 1.59 |
| O16 | 0.88 | 0.720 0.820 0.086 | 0.67 | Mg1 | 1.51 |
| O4 | 0.88 | 0.340 0.720 0.457 | 0.60 | Se2 | 1.98 |
| O8 | 0.88 | 0.220 0.340 0.557 | 0.65 | Mg2 | 1.59 |
| O9 | 0.88 | 0.500 0.900 0.286 | 0.59 | Se6 | 1.87 |
| O12 | 0.88 | 0.160 0.760 0.186 | 0.60 | Se5 | 1.99 |

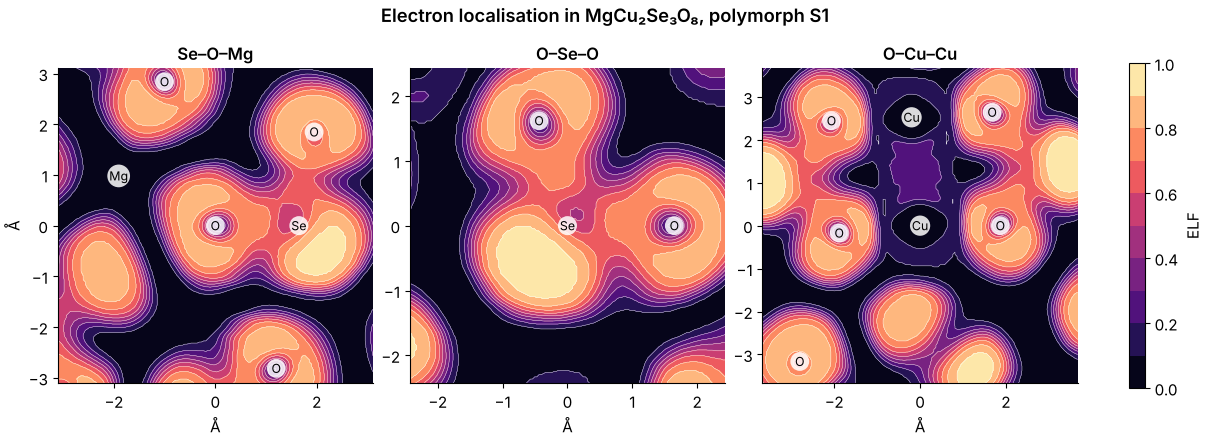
The electron localisation function of the valence electrons in planes through Se–O–Mg, O–Se–O and O–Cu–Cu. Atoms within 0.35 Å of a plane are labelled, and values inside their cores mean nothing. Any specks or ragged edges where the density is low are numerical noise.

VASP averages an electron's electrostatic energy in the smooth density over a small sphere round each nucleus. Between atoms of one element, a lower energy tends to bind the core electrons more tightly. It isn't a core level, which also feels exchange and correlation, and the true shape of the atom's own shells inside its sphere. So calculated core levels can split by more or less. These are VASP's values in eV, with the atoms in order of atomic number.

```
 average (electrostatic) potential at core
       1-121.2948       2-121.2948       3-121.4937       4-121.2837       5-120.9001
       6-122.1024       7-121.2837       8-122.1024       9-121.3182      10-121.3182
      11-121.4937      12-120.9001      13-121.3734      14-121.3734      15-121.2385
      16-121.2385      17-121.0919      18-121.0919      19-121.5801      20-121.1610
      21-121.2391      22-122.1457      23-121.1610      24-122.1457      25-121.4702
      26-121.4702      27-121.5801      28-121.2391      29-121.2156      30-121.2156
      31-121.2683      32-121.2683      33 -39.9120      34 -39.9120      35 -40.1106
      36 -40.1106      37 -59.4542      38 -59.4542      39 -59.8917      40 -59.8917
      41 -59.4534      42 -59.4534      43 -59.9826      44 -59.9826      45 -62.1772
      46 -62.1772      47 -62.3476      48 -62.3476      49 -62.3867      50 -62.3867
      51 -62.0209      52 -62.0209      53 -62.5022      54 -62.5022      55 -62.3436
      56 -62.3436
```

| Site | Energy at the core (eV) | Below the element's mean (eV) | Madelung potential of the Bader charges (V) | Of the nominal charges (V) |
| --- | --- | --- | --- | --- |
| Mg1 | -39.912 | -0.10 | -20.29 | -29.08 |
| Mg2 | -40.111 | +0.10 | -21.11 | -31.22 |
| Cu1 | -59.454 | -0.24 | -11.18 | -18.16 |
| Cu2 | -59.892 | +0.20 | -8.99 | -14.19 |
| Cu3 | -59.453 | -0.24 | -10.46 | -16.34 |
| Cu4 | -59.983 | +0.29 | -7.85 | -11.80 |
| Se1 | -62.177 | -0.12 | -20.68 | -39.90 |
| Se2 | -62.348 | +0.05 | -21.71 | -42.34 |
| Se3 | -62.387 | +0.09 | -22.03 | -42.77 |
| Se4 | -62.021 | -0.28 | -21.38 | -41.66 |
| Se5 | -62.502 | +0.21 | -20.39 | -39.71 |
| Se6 | -62.344 | +0.05 | -21.23 | -40.53 |
| O1 | -121.295 | -0.09 | +13.17 | +20.16 |
| O2 | -121.494 | +0.11 | +12.63 | +20.30 |
| O3 | -121.284 | -0.10 | +13.86 | +26.77 |
| O4 | -120.900 | -0.49 | +13.83 | +24.24 |
| O5 | -122.102 | +0.72 | +11.70 | +23.57 |
| O6 | -121.318 | -0.07 | +13.26 | +22.10 |
| O7 | -121.373 | -0.01 | +13.89 | +23.30 |
| O8 | -121.239 | -0.15 | +12.40 | +21.31 |
| O9 | -121.092 | -0.29 | +12.94 | +22.15 |
| O10 | -121.580 | +0.19 | +13.91 | +23.75 |
| O11 | -121.161 | -0.23 | +13.94 | +27.10 |
| O12 | -121.239 | -0.15 | +15.27 | +27.37 |
| O13 | -122.146 | +0.76 | +12.82 | +26.12 |
| O14 | -121.470 | +0.08 | +14.77 | +25.23 |
| O15 | -121.216 | -0.17 | +13.72 | +22.58 |
| O16 | -121.268 | -0.12 | +13.86 | +23.87 |

The Madelung potentials are Ewald sums over point charges at the other nuclei. A higher one binds electrons more tightly, but it leaves out the atom's own charge and the shapes of its neighbours, so it need not follow small shifts. Their energy, E = ½ Σ qV, is -10.62 eV per atom with the Bader charges and -34.44 with the nominal ones.

## Thermal expansion and heat capacity of polymorph S1

The phonons here are calculated in the learned interatomic potential that was used for the structure search.

A harmonic crystal doesn't expand. A real one does because its frequencies change with strain, so that straining it can lower the phonons' free energy at the cost of some elastic energy. Two routes are taken. The first expands to first order about the static structure, which gives every direction. The second finds the least of the free energy over several volumes, which also gives the bulk modulus against temperature, but it keeps the static shape of the cell at each volume. Neither includes the change of frequency that the phonons' own amplitudes bring.

### Polymorph S1

The structure (P-1, 56 atoms) was taken from DFT and relaxed again in the learned potential, since phonons need a structure at rest in the forces that are used. Its volume went from 13.605 to 14.089 Å³ per atom, a change of 3.6%, and the furthest that an atom moved within the cell was 0.159 Å. The conventional cell is then a = 8.231, b = 8.446 and c = 11.583 Å, with α = 80.5°, β = 84.2° and γ = 91.9°.

The force constants come from moving each of the 56 atoms of the primitive cell by ±0.02 Å along three axes, in a supercell of 3248 atoms whose shortest repeat is 37.5 Å. On a mesh of 8×8×6 wave vectors, which avoids Γ, the frequencies reach 28.47 THz and average 10.57 THz. The lowest is 0.18 THz, so none is imaginary.

The mesh's modes are spread as follows, per atom of the crystal. Each mode is divided among the elements by their shares of its kinetic energy.

| Frequency (THz) | All | O | Mg | Cu | Se |
| --- | --- | --- | --- | --- | --- |
| 0.00 to 0.95 | 0.0201 | 0.0051 | 0.0009 | 0.0050 | 0.0091 |
| 0.95 to 1.90 | 0.1907 | 0.0511 | 0.0046 | 0.0613 | 0.0737 |
| 1.90 to 2.85 | 0.2808 | 0.0669 | 0.0039 | 0.1289 | 0.0811 |
| 2.85 to 3.80 | 0.2406 | 0.0713 | 0.0049 | 0.0798 | 0.0846 |
| 3.80 to 4.74 | 0.2452 | 0.1033 | 0.0055 | 0.0608 | 0.0755 |
| 4.74 to 5.69 | 0.1512 | 0.0878 | 0.0061 | 0.0144 | 0.0429 |
| 5.69 to 6.64 | 0.1264 | 0.0741 | 0.0054 | 0.0092 | 0.0378 |
| 6.64 to 7.59 | 0.1150 | 0.0566 | 0.0155 | 0.0106 | 0.0322 |
| 7.59 to 8.54 | 0.1514 | 0.0749 | 0.0457 | 0.0082 | 0.0227 |
| 8.54 to 9.49 | 0.1165 | 0.0453 | 0.0498 | 0.0055 | 0.0160 |
| 9.49 to 10.44 | 0.1085 | 0.0628 | 0.0176 | 0.0097 | 0.0184 |
| 10.44 to 11.39 | 0.1066 | 0.0689 | 0.0209 | 0.0034 | 0.0135 |
| 11.39 to 12.34 | 0.1501 | 0.1075 | 0.0181 | 0.0067 | 0.0178 |
| 12.34 to 13.29 | 0.0684 | 0.0540 | 0.0047 | 0.0023 | 0.0073 |
| 13.29 to 14.23 | 0.0716 | 0.0539 | 0.0017 | 0.0078 | 0.0082 |
| 14.23 to 15.18 | 0.0890 | 0.0715 | 0.0040 | 0.0050 | 0.0085 |
| 15.18 to 16.13 | 0.0715 | 0.0619 | 0.0013 | 0.0047 | 0.0036 |
| 16.13 to 17.08 | 0.0992 | 0.0851 | 0.0018 | 0.0038 | 0.0085 |
| 17.08 to 18.03 | 0.0258 | 0.0215 | 0.0004 | 0.0005 | 0.0034 |
| 18.03 to 18.98 | 0.0476 | 0.0417 | 0.0005 | 0.0001 | 0.0054 |
| 18.98 to 19.93 | 0.0220 | 0.0193 | 0.0002 | 0.0000 | 0.0025 |
| 19.93 to 20.88 | 0.0018 | 0.0015 | 0.0000 | 0.0000 | 0.0002 |
| 21.83 to 22.78 | 0.0855 | 0.0717 | 0.0001 | 0.0001 | 0.0136 |
| 22.78 to 23.72 | 0.0574 | 0.0482 | 0.0001 | 0.0002 | 0.0089 |
| 23.72 to 24.67 | 0.0713 | 0.0607 | 0.0001 | 0.0001 | 0.0105 |
| 24.67 to 25.62 | 0.0760 | 0.0670 | 0.0002 | 0.0004 | 0.0084 |
| 25.62 to 26.57 | 0.0821 | 0.0700 | 0.0001 | 0.0000 | 0.0120 |
| 26.57 to 27.52 | 0.0920 | 0.0799 | 0.0002 | 0.0000 | 0.0119 |
| 27.52 to 28.47 | 0.0357 | 0.0309 | 0.0000 | 0.0000 | 0.0047 |

#### Heat capacity and entropy

With x = hν/kT, a mode adds k·x²eˣ/(eˣ − 1)² to the heat capacity, k[x/(eˣ − 1) − ln(1 − e⁻ˣ)] to the entropy, and hν/2 + kT ln(1 − e⁻ˣ) to the free energy. These are averaged over the mesh, and given per atom. The mean square frequency is 174.53 THz², which corresponds to a Debye temperature of (h/k)·√(5⟨ν²⟩/3) = 819 K.

| T (K) | Free energy (meV) | Energy (meV) | Entropy (k) | Cv (k) | Cv (J/(g K)) |
| --- | --- | --- | --- | --- | --- |
| 0 | 65.60 | 65.60 | 0.0000 | 0.0000 | 0.0000 |
| 30 | 65.51 | 65.84 | 0.1274 | 0.2846 | 0.0642 |
| 40 | 65.35 | 66.15 | 0.2316 | 0.4463 | 0.1006 |
| 50 | 65.10 | 66.60 | 0.3476 | 0.5969 | 0.1346 |
| 75 | 64.03 | 68.25 | 0.6526 | 0.9175 | 0.2068 |
| 100 | 62.30 | 70.51 | 0.9536 | 1.1791 | 0.2658 |
| 125 | 59.93 | 73.30 | 1.2410 | 1.3993 | 0.3155 |
| 150 | 56.96 | 76.52 | 1.5132 | 1.5871 | 0.3578 |
| 200 | 49.34 | 84.04 | 2.0132 | 1.8894 | 0.4260 |
| 250 | 39.69 | 92.69 | 2.4605 | 2.1181 | 0.4775 |
| 300 | 28.20 | 102.21 | 2.8628 | 2.2921 | 0.5168 |
| 350 | 15.07 | 112.39 | 3.2266 | 2.4249 | 0.5467 |
| 400 | 0.45 | 123.06 | 3.5573 | 2.5269 | 0.5697 |
| 450 | −15.54 | 134.13 | 3.8597 | 2.6060 | 0.5875 |
| 500 | −32.78 | 145.50 | 4.1376 | 2.6679 | 0.6015 |
| 600 | −70.62 | 168.90 | 4.6325 | 2.7565 | 0.6215 |
| 700 | −112.43 | 192.92 | 5.0620 | 2.8148 | 0.6346 |
| 800 | −157.72 | 217.36 | 5.4407 | 2.8549 | 0.6437 |
| 900 | −206.08 | 242.09 | 5.7787 | 2.8835 | 0.6501 |
| 1000 | −257.22 | 267.03 | 6.0836 | 2.9045 | 0.6548 |

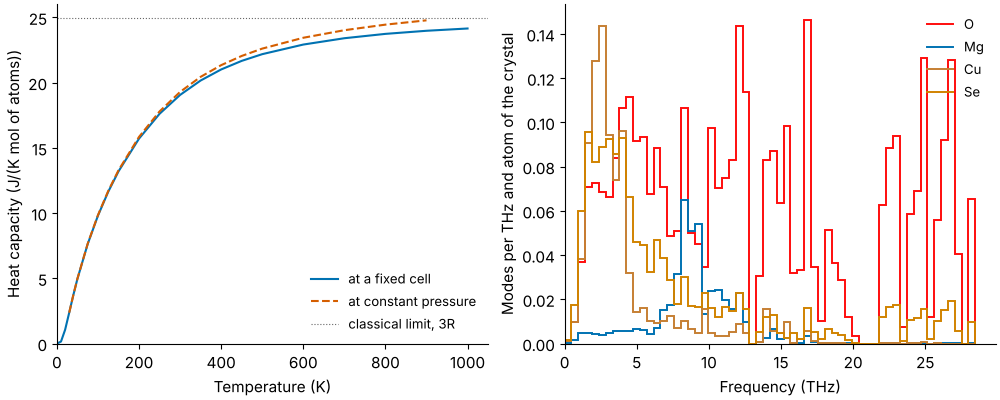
The lattice's heat capacity in S1 (left), and the density of the phonons from which it comes, divided among the elements by their shares of each mode's kinetic energy (right). The curve at constant pressure ends before the strain from warming passes 1.7% in the mean or 3% in one direction.

#### Stiffness

The cell was strained by ±0.6% in each of the six Voigt directions, with shears as engineering strains, and its atoms were relaxed each time. x, y and z are the Cartesian axes in which the conventional cell's unit vectors are a = (−1.000, 0.000, 0.000), b = (0.033, −0.999, 0.000), c = (−0.102, −0.169, 0.980). Stresses are in GPa, and positive in tension.

| Strain | xx | yy | zz | yz | xz | xy | Energy (meV/atom) | Largest shift (Å) |
| --- | --- | --- | --- | --- | --- | --- | --- | --- |
| +xx | 0.333 | 0.110 | 0.120 | −0.011 | −0.014 | 0.046 | 0.088 | 0.020 |
| −xx | −0.344 | −0.117 | −0.126 | 0.011 | 0.015 | −0.045 | 0.090 | 0.021 |
| +yy | 0.109 | 0.262 | 0.104 | 0.028 | −0.001 | 0.029 | 0.070 | 0.021 |
| −yy | −0.118 | −0.291 | −0.111 | −0.033 | 0.001 | −0.025 | 0.075 | 0.021 |
| +zz | 0.118 | 0.103 | 0.341 | −0.037 | −0.044 | 0.051 | 0.091 | 0.035 |
| −zz | −0.127 | −0.112 | −0.361 | 0.038 | 0.048 | −0.052 | 0.094 | 0.032 |
| +yz | −0.010 | 0.031 | −0.037 | 0.146 | 0.059 | −0.017 | 0.038 | 0.009 |
| −yz | 0.010 | −0.033 | 0.037 | −0.146 | −0.058 | 0.016 | 0.038 | 0.009 |
| +xz | −0.015 | 0.001 | −0.047 | 0.058 | 0.145 | 0.006 | 0.038 | 0.015 |
| −xz | 0.014 | 0.001 | 0.044 | −0.058 | −0.141 | −0.007 | 0.037 | 0.016 |
| +xy | 0.044 | 0.026 | 0.050 | −0.016 | 0.007 | 0.100 | 0.026 | 0.010 |
| −xy | −0.048 | −0.029 | −0.052 | 0.016 | −0.006 | −0.098 | 0.026 | 0.010 |

Each column of the stiffness is the difference between two such stresses over 0.012. So C₁₁ = (0.333 − (−0.344))/0.012 = 56.5 GPa. Making the matrix symmetric and giving it the relaxed structure's symmetry changes no entry by more than 0.1 GPa.

| C (GPa) | xx | yy | zz | yz | xz | xy |
| --- | --- | --- | --- | --- | --- | --- |
| xx | 56.5 | 18.9 | 20.5 | −1.7 | −2.4 | 7.6 |
| yy | 18.9 | 46.1 | 18.0 | 5.2 | −0.1 | 4.5 |
| zz | 20.5 | 18.0 | 58.5 | −6.2 | −7.6 | 8.5 |
| yz | −1.7 | 5.2 | −6.2 | 24.3 | 9.7 | −2.7 |
| xz | −2.4 | −0.1 | −7.6 | 9.7 | 23.8 | 1.1 |
| xy | 7.6 | 4.5 | 8.5 | −2.7 | 1.1 | 16.4 |

Its least eigenvalue is 11.3 GPa, so it resists every strain. Its inverse is the compliance S, and one over the sum of S's upper left nine entries is the static bulk modulus under even pressure, 26.8 GPa.

#### Grüneisen parameters

The force constants were calculated again in each of the twelve strained cells. A mode with eigenvector e and angular frequency ω then has γᵢ = −⟨e|∂D/∂εᵢ|e⟩/(2ω²) = −∂ln ω/∂εᵢ, where D is the dynamical matrix, and its volume parameter is the mean of γ along x, y and z. The optical modes at Γ are these. Modes within 0.005 THz share their mean. No separate long-range electric term is added to the phonons, so the splitting of longitudinal from transverse optical modes is missing at Γ and rough near it.

| Mode | THz | Mostly | γ xx | γ yy | γ zz | γ volume |
| --- | --- | --- | --- | --- | --- | --- |
| 4 | 1.28 | Se 42% | 1.23 | −1.20 | 2.63 | 0.89 |
| 5 | 1.39 | Se 38% | −0.54 | 1.20 | 0.32 | 0.32 |
| 6 | 1.42 | Se 48% | 0.30 | 2.34 | 1.92 | 1.52 |
| 7 | 1.59 | Cu 38% | 2.85 | 0.94 | 3.42 | 2.40 |
| 8 | 1.61 | Se 42% | 3.02 | 1.93 | 4.17 | 3.04 |
| 9 | 1.68 | Se 42% | 2.24 | 0.86 | 1.51 | 1.54 |
| 10 | 1.70 | Se 43% | 1.39 | 1.62 | 2.33 | 1.78 |
| 11 | 1.80 | O 34% | 1.84 | 1.28 | 4.07 | 2.40 |
| 12 | 1.87 | Cu 42% | 1.45 | 0.34 | 1.89 | 1.22 |
| 13 | 1.96 | Cu 52% | 0.67 | 0.54 | 1.77 | 1.00 |
| 14 | 2.07 | Se 36% | 1.73 | 1.55 | 0.26 | 1.18 |
| 15 | 2.10 | Cu 59% | 0.06 | 1.31 | −0.15 | 0.41 |
| 16 | 2.18 | Cu 55% | 0.68 | 2.39 | 0.61 | 1.23 |
| 17 | 2.24 | Cu 52% | 2.79 | 4.05 | 1.69 | 2.84 |
| 18 | 2.32 | Cu 51% | 0.93 | 1.19 | 0.45 | 0.86 |
| 19 | 2.34 | Cu 55% | 0.34 | 1.38 | 0.73 | 0.82 |
| 20 | 2.45 | O 36% | 1.40 | 1.87 | 0.86 | 1.37 |
| 21 | 2.46 | Cu 48% | 0.69 | 1.62 | 0.72 | 1.01 |
| 22 | 2.51 | Cu 55% | 0.54 | 1.26 | 1.32 | 1.04 |
| 23 | 2.54 | Cu 68% | 1.27 | 0.81 | 0.88 | 0.99 |
| 24 | 2.66 | Cu 46% | −0.32 | 0.60 | −0.50 | −0.07 |
| 25 | 2.71 | Cu 52% | 0.84 | 0.46 | 0.96 | 0.75 |
| 26 | 2.72 | Cu 46% | 0.21 | 0.41 | 0.44 | 0.35 |
| 27 | 2.86 | Cu 45% | 0.44 | 0.52 | 0.46 | 0.47 |
| 28 | 2.87 | Cu 59% | 0.56 | 0.45 | 0.64 | 0.55 |
| 29 | 2.92 | Se 41% | 1.80 | 0.95 | 1.85 | 1.53 |
| 30 | 3.00 | Se 42% | 1.49 | 0.23 | 2.16 | 1.29 |
| 31 | 3.05 | Cu 42% | −0.32 | 0.62 | 0.25 | 0.18 |
| 32 | 3.06 | Se 47% | 0.84 | 0.86 | 0.62 | 0.77 |
| 33 | 3.18 | Se 45% | 1.27 | 1.17 | 1.06 | 1.17 |
| 34 | 3.22 | Se 49% | 1.02 | 1.72 | 1.73 | 1.49 |
| 35 | 3.27 | Se 41% | 0.46 | 1.19 | 0.95 | 0.86 |
| 36 | 3.34 | Cu 38% | 0.68 | 0.85 | 0.56 | 0.70 |
| 37 | 3.47 | Se 42% | 0.85 | 0.41 | 2.18 | 1.14 |
| 38 | 3.51 | O 38% | 0.28 | 0.34 | 0.24 | 0.29 |
| 39 | 3.68 | Cu 38% | 0.23 | 0.74 | 0.00 | 0.32 |
| 40 | 3.68 | Cu 42% | 0.23 | 0.74 | 0.00 | 0.32 |
| 41 | 3.73 | O 40% | 0.23 | 0.64 | 0.68 | 0.52 |
| 42 | 3.75 | O 38% | 0.68 | 0.49 | 0.67 | 0.61 |
| 43 | 3.92 | O 48% | 1.34 | 0.91 | 0.82 | 1.02 |
| 44 | 3.96 | O 37% | 0.99 | 0.59 | 2.45 | 1.35 |
| 45 | 3.96 | Cu 44% | 0.91 | 0.47 | 1.56 | 0.98 |
| 46 | 4.00 | Se 48% | 0.40 | 0.72 | 0.10 | 0.41 |
| 47 | 4.05 | O 43% | 0.49 | 0.45 | 1.49 | 0.81 |
| 48 | 4.08 | Cu 56% | 0.98 | 0.41 | 2.61 | 1.33 |
| 49 | 4.17 | O 45% | 0.78 | 0.40 | 0.60 | 0.60 |
| 50 | 4.29 | O 43% | 0.13 | 0.94 | 0.36 | 0.48 |
| 51 | 4.45 | O 51% | 1.29 | 0.99 | 0.98 | 1.08 |
| 52 | 4.50 | O 52% | 0.71 | 0.60 | 0.14 | 0.48 |
| 53 | 4.56 | O 59% | 0.33 | 1.30 | 0.95 | 0.86 |
| 54 | 4.64 | O 51% | 0.58 | 0.76 | −0.04 | 0.43 |
| 55 | 4.68 | O 56% | 1.79 | 0.45 | 1.93 | 1.39 |
| 56 | 4.94 | O 64% | 1.91 | 0.56 | −0.04 | 0.81 |
| 57 | 5.02 | O 54% | 1.69 | 0.52 | 0.17 | 0.80 |
| 58 | 5.15 | O 50% | 0.09 | 0.30 | 0.36 | 0.25 |
| 59 | 5.27 | O 50% | 0.26 | 0.21 | 0.69 | 0.39 |
| 60 | 5.34 | O 63% | 0.99 | 0.54 | 0.62 | 0.72 |
| 61 | 5.35 | O 60% | 0.88 | 0.96 | 0.63 | 0.82 |
| 62 | 5.50 | O 68% | 1.24 | 1.22 | 0.49 | 0.98 |
| 63 | 5.53 | O 47% | 0.66 | 0.47 | 0.47 | 0.54 |
| 64 | 5.58 | O 56% | 1.49 | 0.75 | 0.68 | 0.97 |
| 65 | 5.83 | O 68% | 1.30 | 0.60 | 0.86 | 0.92 |
| 66 | 6.05 | O 52% | 0.85 | 0.35 | −0.04 | 0.39 |
| 67 | 6.21 | O 56% | 1.27 | 0.25 | 1.00 | 0.84 |
| 68 | 6.25 | O 62% | 1.65 | 0.85 | 0.26 | 0.92 |
| 69 | 6.38 | O 60% | 0.72 | 0.28 | 0.59 | 0.53 |
| 70 | 6.57 | Se 51% | 1.37 | 0.19 | 1.07 | 0.88 |
| 71 | 6.68 | O 63% | 1.26 | 0.38 | 0.28 | 0.64 |
| 72 | 6.75 | O 56% | 0.70 | 0.31 | 0.47 | 0.49 |
| 73 | 6.97 | O 54% | 0.59 | 0.24 | 0.18 | 0.34 |
| 74 | 7.05 | O 53% | 0.33 | 0.53 | 0.30 | 0.39 |
| 75 | 7.28 | O 49% | 0.25 | 0.27 | 0.56 | 0.36 |
| 76 | 7.39 | Se 45% | 0.42 | 0.17 | 0.02 | 0.20 |
| 77 | 7.57 | O 51% | 0.34 | 0.95 | 0.31 | 0.53 |
| 78 | 7.72 | Mg 38% | 0.12 | 1.17 | 0.43 | 0.57 |
| 79 | 8.01 | O 46% | 0.63 | 1.30 | 0.76 | 0.89 |
| 80 | 8.13 | O 54% | 0.80 | 0.26 | −0.40 | 0.22 |
| 81 | 8.18 | O 49% | 0.16 | 0.47 | 0.17 | 0.26 |
| 82 | 8.31 | O 66% | 0.32 | 0.21 | −0.01 | 0.17 |
| 83 | 8.39 | Mg 57% | 0.97 | 1.07 | −0.01 | 0.68 |
| 84 | 8.41 | Mg 45% | 0.73 | 0.56 | 0.62 | 0.64 |
| 85 | 8.45 | O 40% | 0.18 | 0.59 | 0.31 | 0.36 |
| 86 | 8.46 | O 58% | 0.18 | 0.59 | 0.31 | 0.36 |
| 87 | 8.60 | Mg 56% | 0.92 | 0.53 | −0.33 | 0.38 |
| 88 | 8.68 | Mg 38% | 1.49 | −0.01 | −0.36 | 0.37 |
| 89 | 8.95 | O 48% | 1.06 | 0.27 | 0.20 | 0.51 |
| 90 | 9.02 | Mg 47% | 1.42 | −0.05 | −0.21 | 0.39 |
| 91 | 9.14 | O 44% | 0.05 | 0.21 | 0.60 | 0.28 |
| 92 | 9.43 | Mg 55% | 0.90 | 0.99 | 0.62 | 0.84 |
| 93 | 9.50 | O 45% | 0.29 | 0.18 | 0.65 | 0.37 |
| 94 | 9.64 | O 42% | 0.30 | 0.28 | 0.37 | 0.32 |
| 95 | 9.94 | O 83% | 0.47 | 0.47 | 0.47 | 0.47 |
| 96 | 10.06 | O 78% | 0.52 | 0.44 | 0.36 | 0.44 |
| 97 | 10.19 | O 63% | 0.25 | 0.35 | 0.66 | 0.42 |
| 98 | 10.41 | O 55% | 0.24 | 0.32 | 0.98 | 0.51 |
| 99 | 10.60 | Mg 49% | 0.31 | 0.20 | 1.51 | 0.68 |
| 100 | 10.70 | O 76% | 0.15 | 0.40 | 0.30 | 0.29 |
| 101 | 10.72 | O 73% | 0.48 | 0.56 | 0.95 | 0.66 |
| 102 | 11.03 | O 67% | 0.08 | 0.20 | 0.12 | 0.13 |
| 103 | 11.13 | O 78% | 0.37 | 0.34 | 0.18 | 0.30 |
| 104 | 11.35 | O 65% | 0.47 | 0.18 | −0.11 | 0.18 |
| 105 | 11.49 | O 64% | 0.80 | 0.38 | 0.02 | 0.40 |
| 106 | 11.70 | O 66% | 0.43 | 0.25 | 0.14 | 0.27 |
| 107 | 11.76 | O 73% | 0.90 | 0.63 | 0.17 | 0.57 |
| 108 | 11.94 | O 75% | 0.40 | 0.26 | 0.13 | 0.26 |
| 109 | 12.04 | O 69% | 0.66 | 0.22 | 0.54 | 0.48 |
| 110 | 12.07 | O 77% | 1.02 | 0.41 | 0.35 | 0.59 |
| 111 | 12.21 | O 73% | 0.38 | 0.43 | 0.58 | 0.46 |
| 112 | 12.27 | O 71% | 0.31 | 0.67 | 0.64 | 0.54 |
| 113 | 12.30 | O 75% | 0.95 | 0.16 | 0.27 | 0.46 |
| 114 | 12.40 | O 76% | 0.72 | 0.14 | 0.36 | 0.40 |
| 115 | 12.51 | O 81% | 0.80 | 0.20 | 0.58 | 0.53 |
| 116 | 12.56 | O 81% | 0.65 | 0.37 | 0.32 | 0.45 |
| 117 | 13.73 | O 83% | 0.42 | 0.16 | −0.08 | 0.16 |
| 118 | 13.81 | O 78% | 0.49 | 0.08 | 0.10 | 0.22 |
| 119 | 14.00 | O 74% | 0.35 | 0.26 | 0.11 | 0.24 |
| 120 | 14.15 | O 73% | 0.64 | 0.20 | 0.74 | 0.53 |
| 121 | 14.33 | O 71% | 0.45 | 0.19 | 0.20 | 0.28 |
| 122 | 14.38 | O 73% | 0.63 | 0.19 | 0.82 | 0.54 |
| 123 | 14.64 | O 86% | 0.77 | 0.21 | 0.31 | 0.43 |
| 124 | 14.68 | O 82% | 0.80 | 0.22 | 0.29 | 0.44 |
| 125 | 15.02 | O 87% | 0.37 | 0.64 | 0.61 | 0.54 |
| 126 | 15.23 | O 88% | 0.36 | 0.51 | 0.58 | 0.48 |
| 127 | 15.25 | O 88% | 0.20 | 0.45 | 0.42 | 0.36 |
| 128 | 15.52 | O 86% | 0.18 | 0.46 | 0.50 | 0.38 |
| 129 | 15.91 | O 85% | 0.22 | −0.11 | −0.16 | −0.02 |
| 130 | 16.50 | O 88% | 0.29 | 0.24 | 0.15 | 0.23 |
| 131 | 16.62 | O 87% | 0.25 | 0.20 | 0.17 | 0.21 |
| 132 | 16.70 | O 87% | 0.40 | 0.14 | 0.10 | 0.21 |
| 133 | 16.74 | O 83% | 0.62 | 0.16 | 0.48 | 0.42 |
| 134 | 16.86 | O 85% | 0.33 | 0.16 | 0.16 | 0.22 |
| 135 | 16.97 | O 85% | 0.25 | 0.17 | 0.41 | 0.27 |
| 136 | 17.49 | O 83% | 0.78 | 0.30 | 0.35 | 0.48 |
| 137 | 18.26 | O 86% | 0.53 | 0.06 | −0.27 | 0.11 |
| 138 | 18.71 | O 87% | 0.37 | 0.11 | −0.35 | 0.05 |
| 139 | 18.90 | O 86% | 0.34 | 0.03 | −0.16 | 0.07 |
| 140 | 19.06 | O 89% | 0.39 | 0.13 | −0.17 | 0.12 |
| 141 | 21.95 | O 84% | 0.19 | 0.53 | 0.14 | 0.29 |
| 142 | 22.09 | O 84% | 0.22 | 0.55 | 0.21 | 0.33 |
| 143 | 22.38 | O 84% | 0.15 | 0.20 | 0.25 | 0.20 |
| 144 | 22.46 | O 84% | 0.23 | 0.37 | 0.39 | 0.33 |
| 145 | 22.73 | O 84% | 0.12 | 0.22 | 0.24 | 0.20 |
| 146 | 22.74 | O 84% | 0.12 | 0.22 | 0.24 | 0.20 |
| 147 | 22.97 | O 84% | 0.13 | 0.10 | 0.35 | 0.19 |
| 148 | 22.99 | O 84% | 0.13 | 0.10 | 0.38 | 0.20 |
| 149 | 23.75 | O 84% | 0.15 | −0.04 | 0.18 | 0.09 |
| 150 | 23.93 | O 84% | 0.15 | −0.08 | 0.13 | 0.07 |
| 151 | 24.24 | O 85% | 0.21 | 0.05 | 0.27 | 0.18 |
| 152 | 24.49 | O 85% | 0.06 | −0.04 | 0.10 | 0.04 |
| 153 | 24.72 | O 88% | 0.05 | 0.04 | 0.14 | 0.08 |
| 154 | 24.73 | O 89% | −0.11 | 0.04 | 0.03 | −0.01 |
| 155 | 24.97 | O 89% | −0.05 | 0.05 | 0.11 | 0.04 |
| 156 | 24.97 | O 89% | −0.05 | 0.05 | 0.11 | 0.04 |
| 157 | 25.66 | O 83% | −0.11 | −0.13 | −0.15 | −0.13 |
| 158 | 25.72 | O 86% | −0.19 | −0.10 | −0.19 | −0.16 |
| 159 | 26.25 | O 84% | 0.12 | −0.16 | 0.11 | 0.02 |
| 160 | 26.34 | O 87% | −0.07 | −0.12 | −0.28 | −0.16 |
| 161 | 26.38 | O 85% | 0.00 | −0.10 | −0.21 | −0.11 |
| 162 | 26.54 | O 85% | 0.08 | −0.11 | 0.06 | 0.01 |
| 163 | 26.94 | O 87% | 0.01 | −0.14 | −0.11 | −0.08 |
| 164 | 26.94 | O 88% | 0.01 | −0.14 | −0.11 | −0.08 |
| 165 | 26.97 | O 88% | −0.04 | −0.16 | −0.08 | −0.09 |
| 166 | 27.08 | O 88% | −0.14 | −0.12 | −0.02 | −0.09 |
| 167 | 28.22 | O 87% | −0.08 | 0.13 | 0.16 | 0.07 |
| 168 | 28.36 | O 86% | −0.09 | 0.17 | 0.17 | 0.08 |

Over the whole mesh, with the branches numbered by frequency at each wave vector:

| Branch | Range (THz) | Mean γ | Its standard deviation | Heat capacity at 300 K (k) | Mostly |
| --- | --- | --- | --- | --- | --- |
| 1 | 0.18 to 1.13 | 1.80 | 0.76 | 0.998 | Se 45% |
| 2 | 0.27 to 1.22 | 1.41 | 0.73 | 0.998 | Se 44% |
| 3 | 0.35 to 1.39 | 1.84 | 0.83 | 0.997 | Se 43% |
| 4 | 1.06 to 1.46 | 1.47 | 0.72 | 0.996 | Se 42% |
| 5 | 1.21 to 1.56 | 1.74 | 0.78 | 0.996 | Se 41% |
| 6 | 1.35 to 1.60 | 1.66 | 0.67 | 0.995 | Se 39% |
| 7 | 1.44 to 1.66 | 1.48 | 0.56 | 0.995 | Se 37% |
| 8 | 1.52 to 1.72 | 1.44 | 0.59 | 0.994 | Se 37% |
| 9 | 1.59 to 1.78 | 1.52 | 0.52 | 0.994 | Cu 37% |
| 10 | 1.69 to 1.86 | 1.58 | 0.48 | 0.993 | Se 37% |
| 11 | 1.75 to 1.89 | 1.62 | 0.60 | 0.993 | Cu 36% |
| 12 | 1.80 to 1.95 | 1.53 | 0.55 | 0.993 | Cu 37% |
| 13 | 1.85 to 2.05 | 1.49 | 0.58 | 0.992 | Cu 40% |
| 14 | 1.90 to 2.09 | 1.20 | 0.65 | 0.991 | Cu 44% |
| 15 | 1.99 to 2.16 | 1.00 | 0.48 | 0.991 | Cu 46% |
| 16 | 2.08 to 2.22 | 1.32 | 0.44 | 0.990 | Cu 45% |
| 17 | 2.12 to 2.26 | 1.34 | 0.46 | 0.990 | Cu 44% |
| 18 | 2.16 to 2.33 | 1.13 | 0.42 | 0.989 | Cu 46% |
| 19 | 2.23 to 2.39 | 1.01 | 0.30 | 0.989 | Cu 49% |
| 20 | 2.30 to 2.47 | 1.01 | 0.28 | 0.988 | Cu 48% |
| 21 | 2.36 to 2.52 | 0.89 | 0.29 | 0.987 | Cu 45% |
| 22 | 2.42 to 2.57 | 0.88 | 0.30 | 0.987 | Cu 45% |
| 23 | 2.50 to 2.63 | 0.91 | 0.39 | 0.986 | Cu 50% |
| 24 | 2.53 to 2.72 | 0.86 | 0.34 | 0.985 | Cu 49% |
| 25 | 2.62 to 2.76 | 0.81 | 0.35 | 0.985 | Cu 47% |
| 26 | 2.66 to 2.81 | 0.88 | 0.41 | 0.984 | Cu 45% |
| 27 | 2.71 to 2.86 | 0.85 | 0.33 | 0.984 | Cu 47% |
| 28 | 2.78 to 2.93 | 0.87 | 0.31 | 0.983 | Cu 48% |
| 29 | 2.83 to 3.01 | 0.84 | 0.33 | 0.982 | Cu 41% |
| 30 | 2.90 to 3.05 | 0.85 | 0.33 | 0.981 | Cu 40% |
| 31 | 2.99 to 3.14 | 0.95 | 0.34 | 0.980 | Se 37% |
| 32 | 3.05 to 3.22 | 0.99 | 0.42 | 0.979 | Se 37% |
| 33 | 3.10 to 3.27 | 0.94 | 0.32 | 0.979 | Se 38% |
| 34 | 3.18 to 3.34 | 0.98 | 0.30 | 0.978 | Se 38% |
| 35 | 3.23 to 3.43 | 0.83 | 0.28 | 0.977 | Se 38% |
| 36 | 3.31 to 3.52 | 0.83 | 0.24 | 0.975 | Se 38% |
| 37 | 3.41 to 3.59 | 0.84 | 0.22 | 0.974 | Se 36% |
| 38 | 3.50 to 3.70 | 0.70 | 0.20 | 0.973 | Se 34% |
| 39 | 3.57 to 3.76 | 0.66 | 0.20 | 0.972 | O 36% |
| 40 | 3.63 to 3.79 | 0.64 | 0.21 | 0.971 | O 35% |
| 41 | 3.69 to 3.86 | 0.64 | 0.18 | 0.970 | O 34% |
| 42 | 3.75 to 3.91 | 0.74 | 0.22 | 0.969 | O 33% |
| 43 | 3.82 to 3.95 | 0.69 | 0.22 | 0.968 | O 35% |
| 44 | 3.88 to 4.03 | 0.67 | 0.21 | 0.968 | O 33% |
| 45 | 3.93 to 4.06 | 0.74 | 0.22 | 0.967 | Cu 39% |
| 46 | 3.98 to 4.12 | 0.79 | 0.22 | 0.966 | Cu 37% |
| 47 | 4.06 to 4.20 | 0.76 | 0.21 | 0.965 | O 38% |
| 48 | 4.09 to 4.27 | 0.75 | 0.25 | 0.964 | O 39% |
| 49 | 4.17 to 4.29 | 0.81 | 0.21 | 0.963 | O 40% |
| 50 | 4.23 to 4.40 | 0.82 | 0.20 | 0.961 | O 45% |
| 51 | 4.30 to 4.51 | 0.85 | 0.21 | 0.960 | O 47% |
| 52 | 4.40 to 4.56 | 0.94 | 0.25 | 0.958 | O 53% |
| 53 | 4.48 to 4.64 | 1.05 | 0.22 | 0.957 | O 54% |
| 54 | 4.55 to 4.72 | 0.96 | 0.24 | 0.955 | O 55% |
| 55 | 4.64 to 4.88 | 1.00 | 0.24 | 0.954 | O 60% |
| 56 | 4.69 to 5.03 | 0.93 | 0.19 | 0.951 | O 57% |
| 57 | 4.80 to 5.09 | 0.83 | 0.22 | 0.949 | O 56% |
| 58 | 4.86 to 5.22 | 0.80 | 0.20 | 0.947 | O 58% |
| 59 | 5.06 to 5.28 | 0.74 | 0.15 | 0.945 | O 59% |
| 60 | 5.16 to 5.43 | 0.68 | 0.12 | 0.943 | O 57% |
| 61 | 5.27 to 5.49 | 0.70 | 0.14 | 0.941 | O 57% |
| 62 | 5.34 to 5.58 | 0.69 | 0.17 | 0.938 | O 61% |
| 63 | 5.44 to 5.77 | 0.61 | 0.17 | 0.935 | O 59% |
| 64 | 5.57 to 5.85 | 0.56 | 0.16 | 0.933 | O 56% |
| 65 | 5.80 to 6.05 | 0.71 | 0.15 | 0.929 | O 60% |
| 66 | 5.90 to 6.15 | 0.71 | 0.19 | 0.926 | O 61% |
| 67 | 6.09 to 6.31 | 0.59 | 0.15 | 0.922 | O 58% |
| 68 | 6.18 to 6.41 | 0.67 | 0.14 | 0.919 | O 59% |
| 69 | 6.31 to 6.54 | 0.63 | 0.13 | 0.917 | O 60% |
| 70 | 6.43 to 6.64 | 0.80 | 0.20 | 0.914 | O 57% |
| 71 | 6.59 to 6.76 | 0.73 | 0.19 | 0.910 | O 57% |
| 72 | 6.66 to 6.85 | 0.63 | 0.15 | 0.908 | O 58% |
| 73 | 6.82 to 7.03 | 0.46 | 0.19 | 0.904 | O 50% |
| 74 | 7.00 to 7.18 | 0.35 | 0.11 | 0.900 | O 44% |
| 75 | 7.11 to 7.37 | 0.38 | 0.10 | 0.895 | O 46% |
| 76 | 7.28 to 7.50 | 0.38 | 0.10 | 0.891 | O 44% |
| 77 | 7.42 to 7.72 | 0.46 | 0.10 | 0.887 | O 45% |
| 78 | 7.55 to 7.87 | 0.44 | 0.13 | 0.883 | O 45% |
| 79 | 7.80 to 8.07 | 0.63 | 0.13 | 0.876 | O 51% |
| 80 | 7.91 to 8.16 | 0.56 | 0.18 | 0.872 | O 53% |
| 81 | 8.05 to 8.25 | 0.50 | 0.13 | 0.869 | O 52% |
| 82 | 8.17 to 8.34 | 0.41 | 0.10 | 0.866 | O 55% |
| 83 | 8.26 to 8.43 | 0.35 | 0.10 | 0.864 | O 53% |
| 84 | 8.33 to 8.48 | 0.40 | 0.13 | 0.862 | O 47% |
| 85 | 8.38 to 8.60 | 0.34 | 0.10 | 0.860 | O 44% |
| 86 | 8.46 to 8.70 | 0.38 | 0.11 | 0.857 | Mg 41% |
| 87 | 8.57 to 8.93 | 0.33 | 0.08 | 0.851 | O 40% |
| 88 | 8.66 to 9.05 | 0.31 | 0.10 | 0.848 | O 41% |
| 89 | 8.84 to 9.21 | 0.43 | 0.09 | 0.843 | Mg 45% |
| 90 | 8.93 to 9.35 | 0.39 | 0.14 | 0.839 | Mg 45% |
| 91 | 9.13 to 9.48 | 0.46 | 0.15 | 0.834 | Mg 43% |
| 92 | 9.24 to 9.57 | 0.50 | 0.19 | 0.830 | Mg 42% |
| 93 | 9.52 to 9.67 | 0.29 | 0.04 | 0.824 | O 42% |
| 94 | 9.61 to 9.76 | 0.32 | 0.06 | 0.822 | O 39% |
| 95 | 9.94 to 10.14 | 0.48 | 0.05 | 0.810 | O 78% |
| 96 | 10.04 to 10.22 | 0.46 | 0.06 | 0.807 | O 75% |
| 97 | 10.17 to 10.34 | 0.52 | 0.07 | 0.803 | O 68% |
| 98 | 10.33 to 10.52 | 0.52 | 0.06 | 0.798 | O 48% |
| 99 | 10.36 to 10.68 | 0.46 | 0.12 | 0.793 | O 63% |
| 100 | 10.57 to 10.86 | 0.48 | 0.07 | 0.787 | O 69% |
| 101 | 10.73 to 11.02 | 0.51 | 0.09 | 0.782 | O 62% |
| 102 | 10.90 to 11.21 | 0.14 | 0.07 | 0.776 | O 68% |
| 103 | 11.13 to 11.34 | 0.26 | 0.06 | 0.769 | O 66% |
| 104 | 11.27 to 11.45 | 0.29 | 0.05 | 0.765 | O 64% |
| 105 | 11.45 to 11.64 | 0.32 | 0.04 | 0.759 | O 72% |
| 106 | 11.56 to 11.72 | 0.29 | 0.04 | 0.755 | O 70% |
| 107 | 11.76 to 11.90 | 0.45 | 0.06 | 0.748 | O 69% |
| 108 | 11.83 to 12.02 | 0.44 | 0.06 | 0.745 | O 74% |
| 109 | 11.91 to 12.14 | 0.47 | 0.06 | 0.742 | O 73% |
| 110 | 12.00 to 12.20 | 0.45 | 0.06 | 0.739 | O 71% |
| 111 | 12.14 to 12.29 | 0.54 | 0.06 | 0.735 | O 72% |
| 112 | 12.20 to 12.34 | 0.56 | 0.06 | 0.733 | O 72% |
| 113 | 12.28 to 12.45 | 0.45 | 0.05 | 0.729 | O 77% |
| 114 | 12.33 to 12.56 | 0.42 | 0.06 | 0.726 | O 79% |
| 115 | 12.51 to 12.63 | 0.51 | 0.04 | 0.722 | O 79% |
| 116 | 12.55 to 12.79 | 0.50 | 0.03 | 0.719 | O 80% |
| 117 | 13.70 to 13.75 | 0.15 | 0.01 | 0.679 | O 81% |
| 118 | 13.76 to 13.96 | 0.26 | 0.05 | 0.674 | O 77% |
| 119 | 13.90 to 14.16 | 0.26 | 0.08 | 0.667 | O 72% |
| 120 | 14.06 to 14.24 | 0.36 | 0.10 | 0.663 | O 72% |
| 121 | 14.23 to 14.37 | 0.55 | 0.13 | 0.658 | O 74% |
| 122 | 14.30 to 14.51 | 0.48 | 0.08 | 0.655 | O 75% |
| 123 | 14.58 to 14.71 | 0.42 | 0.02 | 0.646 | O 83% |
| 124 | 14.71 to 15.04 | 0.42 | 0.02 | 0.636 | O 83% |
| 125 | 15.03 to 15.19 | 0.52 | 0.01 | 0.629 | O 86% |
| 126 | 15.19 to 15.31 | 0.48 | 0.03 | 0.623 | O 86% |
| 127 | 15.26 to 15.43 | 0.39 | 0.03 | 0.620 | O 87% |
| 128 | 15.41 to 15.52 | 0.34 | 0.02 | 0.616 | O 87% |
| 129 | 15.92 to 16.10 | 0.02 | 0.02 | 0.596 | O 85% |
| 130 | 16.48 to 16.54 | 0.25 | 0.01 | 0.576 | O 88% |
| 131 | 16.61 to 16.76 | 0.23 | 0.02 | 0.571 | O 86% |
| 132 | 16.65 to 16.78 | 0.24 | 0.04 | 0.569 | O 86% |
| 133 | 16.74 to 16.88 | 0.35 | 0.04 | 0.565 | O 85% |
| 134 | 16.82 to 17.01 | 0.24 | 0.03 | 0.562 | O 85% |
| 135 | 16.96 to 17.19 | 0.29 | 0.02 | 0.556 | O 84% |
| 136 | 17.49 to 17.59 | 0.49 | 0.01 | 0.539 | O 83% |
| 137 | 18.14 to 18.52 | 0.10 | 0.03 | 0.513 | O 87% |
| 138 | 18.20 to 18.85 | 0.08 | 0.03 | 0.506 | O 88% |
| 139 | 18.75 to 19.61 | 0.08 | 0.02 | 0.489 | O 87% |
| 140 | 18.96 to 20.39 | 0.09 | 0.03 | 0.472 | O 88% |
| 141 | 21.93 to 21.97 | 0.30 | 0.01 | 0.391 | O 84% |
| 142 | 22.11 to 22.31 | 0.29 | 0.03 | 0.384 | O 84% |
| 143 | 22.39 to 22.47 | 0.30 | 0.03 | 0.377 | O 84% |
| 144 | 22.46 to 22.70 | 0.23 | 0.06 | 0.373 | O 84% |
| 145 | 22.59 to 22.84 | 0.20 | 0.04 | 0.368 | O 84% |
| 146 | 22.79 to 22.98 | 0.21 | 0.02 | 0.363 | O 84% |
| 147 | 22.92 to 23.12 | 0.17 | 0.01 | 0.359 | O 84% |
| 148 | 22.97 to 23.57 | 0.19 | 0.02 | 0.355 | O 84% |
| 149 | 23.73 to 23.80 | 0.09 | 0.01 | 0.338 | O 84% |
| 150 | 23.93 to 24.24 | 0.11 | 0.03 | 0.329 | O 85% |
| 151 | 24.20 to 24.58 | 0.15 | 0.02 | 0.324 | O 85% |
| 152 | 24.39 to 24.68 | 0.11 | 0.04 | 0.317 | O 86% |
| 153 | 24.67 to 24.86 | −0.01 | 0.03 | 0.311 | O 89% |
| 154 | 24.73 to 24.93 | 0.02 | 0.04 | 0.309 | O 89% |
| 155 | 24.91 to 25.01 | 0.04 | 0.02 | 0.306 | O 89% |
| 156 | 24.96 to 25.35 | 0.04 | 0.03 | 0.302 | O 88% |
| 157 | 25.56 to 25.69 | −0.15 | 0.02 | 0.288 | O 84% |
| 158 | 25.68 to 25.98 | −0.13 | 0.02 | 0.286 | O 85% |
| 159 | 26.13 to 26.30 | −0.03 | 0.03 | 0.274 | O 85% |
| 160 | 26.21 to 26.37 | −0.11 | 0.03 | 0.271 | O 86% |
| 161 | 26.37 to 26.69 | −0.05 | 0.03 | 0.267 | O 85% |
| 162 | 26.53 to 26.86 | −0.04 | 0.03 | 0.261 | O 85% |
| 163 | 26.86 to 26.97 | −0.06 | 0.03 | 0.257 | O 87% |
| 164 | 26.94 to 27.03 | −0.13 | 0.04 | 0.256 | O 88% |
| 165 | 26.96 to 27.09 | −0.09 | 0.04 | 0.255 | O 87% |
| 166 | 27.07 to 27.35 | −0.07 | 0.02 | 0.251 | O 87% |
| 167 | 28.20 to 28.38 | 0.07 | 0.01 | 0.228 | O 87% |
| 168 | 28.31 to 28.47 | 0.07 | 0.01 | 0.225 | O 86% |

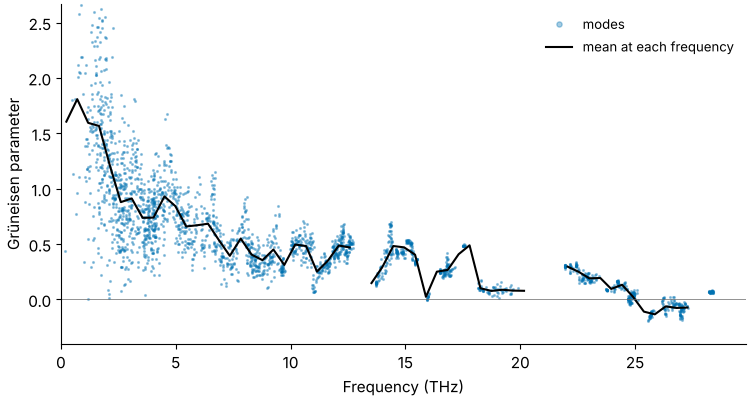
The volume Grüneisen parameters of 2,500 modes of S1 picked at random from the mesh, of which 12 lie outside the plot. A positive one softens as the crystal swells. Modes with a negative one hold 2.4% of the heat capacity at 300 K.

#### Expansion to first order

Warming at a fixed cell builds up a thermal pressure, positive in compression, whose slope with temperature is Σ c·γᵢ/V over the modes, where c is a mode's heat capacity. Letting the cell yield turns that into α = S·Σ c·γ/V. At 300 K, Cv = 2.2921 k per atom and V = 14.089 Å³ per atom, so Cv/V = 2.2462 MPa/K.

| Direction | γ, weighted by heat capacity | Thermal pressure's slope (MPa/K) | α (10⁻⁶/K) |
| --- | --- | --- | --- |
| xx | 0.726 | 1.630 | 19.52 |
| yy | 0.670 | 1.505 | 21.11 |
| zz | 0.665 | 1.493 | 15.04 |
| yz | 0.004 | 0.008 | 1.67 |
| xz | −0.171 | −0.383 | −8.70 |
| xy | −0.031 | −0.069 | −25.98 |

The first three add up to a volume coefficient of 55.7×10⁻⁶/K, and the shears are engineering strains. The tensor's principal values are 6.5, 15.2, 34.0×10⁻⁶/K. Zero-point motion alone swells the static cell by 0.75% in volume. The heat capacity at constant pressure adds T·V·α·C·α, which is 0.0279 k per atom at 300 K.

| T (K) | γ = αBV/Cv | α along a (10⁻⁶/K) | along b | along c | α volume | Volume over the static one (%) | Cp (J/(K mol of atoms)) |
| --- | --- | --- | --- | --- | --- | --- | --- |
| 30 | 1.352 | 2.48 | 7.47 | 4.79 | 14.08 | 0.760 | 2.368 |
| 40 | 1.232 | 4.12 | 10.14 | 6.76 | 20.10 | 0.777 | 3.715 |
| 50 | 1.149 | 5.70 | 12.16 | 8.31 | 25.08 | 0.800 | 4.971 |
| 75 | 1.016 | 9.05 | 15.46 | 10.83 | 34.08 | 0.875 | 7.652 |
| 100 | 0.928 | 11.60 | 17.43 | 12.27 | 40.02 | 0.968 | 9.845 |
| 125 | 0.864 | 13.57 | 18.74 | 13.19 | 44.23 | 1.073 | 11.697 |
| 150 | 0.816 | 15.10 | 19.67 | 13.82 | 47.34 | 1.188 | 13.282 |
| 200 | 0.745 | 17.26 | 20.85 | 14.62 | 51.50 | 1.436 | 15.842 |
| 250 | 0.698 | 18.62 | 21.53 | 15.10 | 54.04 | 1.700 | 17.793 |
| 300 | 0.664 | 19.51 | 21.96 | 15.41 | 55.67 | 1.975 | 19.290 |
| 350 | 0.640 | 20.12 | 22.25 | 15.62 | 56.77 | 2.256 | 20.443 |
| 400 | 0.623 | 20.54 | 22.44 | 15.77 | 57.54 | 2.542 | 21.340 |
| 450 | 0.610 | 20.85 | 22.58 | 15.88 | 58.09 | 2.831 | 22.045 |
| 500 | 0.600 | 21.07 | 22.68 | 15.96 | 58.50 | 3.123 | 22.608 |
| 600 | 0.586 | 21.38 | 22.82 | 16.08 | 59.06 | 3.711 | 23.440 |
| 700 | 0.577 | 21.57 | 22.91 | 16.15 | 59.41 | 4.303 | 24.019 |
| 800 | 0.571 | 21.69 | 22.96 | 16.20 | 59.64 | 4.898 | 24.445 |
| 900 | 0.567 | 21.78 | 23.00 | 16.24 | 59.80 | 5.496 | 24.776 |

Under 30 K the mesh is too coarse for the few modes that count. By 1000 K the strain from warming has passed 1.7% in the mean or 3% in one direction, and a theory of first order gives no value.

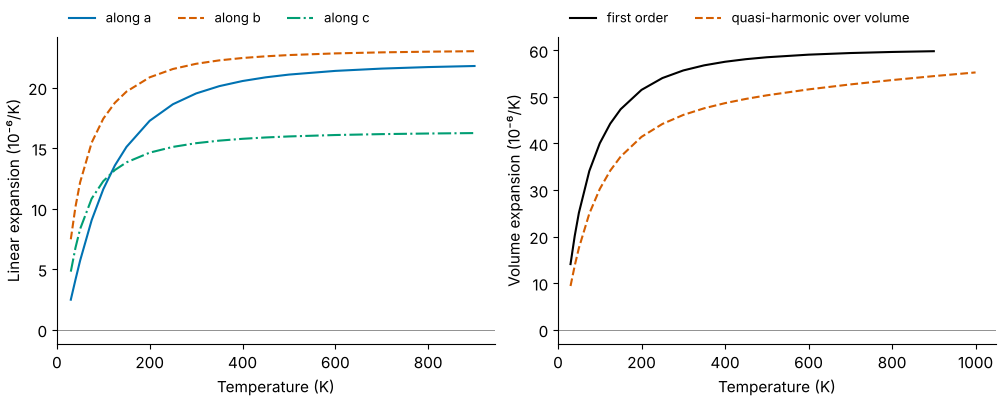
The coefficients of thermal expansion of S1, along the conventional cell's axes to first order (left) and of its volume (right). The first-order curves end before the strain from warming passes 1.7% in the mean or 3% in one direction. The quasi-harmonic curve ends where its least free energy leaves the volumes in the fit, or at 1,000 K.

#### The quasi-harmonic approximation over volume

At each of these volumes the cell's shape and the atoms were relaxed in the static potential, and the phonons were calculated again. Energies are in meV per atom, the static one being measured from the static minimum.

| Change (%) | Volume (Å³/atom) | Static energy | Static pressure (GPa) | Lowest mode (THz) | Mean (THz) | Phonons' free energy at 0 K | 300 K | 600 K | 900 K | In the fit |
| --- | --- | --- | --- | --- | --- | --- | --- | --- | --- | --- |
| −3.5 | 13.595 | 1.61 | 1.085 | 0.19 | 10.675 | 66.22 | 29.65 | −67.93 | −202.12 | yes |
| −2.0 | 13.807 | 0.51 | 0.592 | 0.19 | 10.631 | 65.95 | 29.05 | −69.04 | −203.75 | yes |
| −1.0 | 13.948 | 0.12 | 0.285 | 0.18 | 10.604 | 65.78 | 28.68 | −69.74 | −204.77 | yes |
| 0.0 | 14.089 | 0.00 | 0.000 | 0.19 | 10.575 | 65.60 | 28.20 | −70.62 | −206.08 | yes |
| 1.0 | 14.229 | 0.11 | −0.257 | 0.18 | 10.550 | 65.45 | 27.84 | −71.29 | −207.07 | yes |
| 2.0 | 14.370 | 0.45 | −0.496 | 0.18 | 10.526 | 65.30 | 27.50 | −71.92 | −208.01 | yes |
| 3.5 | 14.582 | 1.32 | −0.821 | 0.18 | 10.498 | 65.12 | 27.12 | −72.63 | −209.05 | yes |
| 5.0 | 14.793 | 2.59 | −1.098 | 0.17 | 10.456 | 64.86 | 26.32 | −74.16 | −211.32 | yes |
| 7.0 | 15.075 | 4.81 | −1.406 | 0.17 | 10.425 | 64.67 | 25.84 | −75.05 | −212.63 | yes |
| 9.5 | 15.427 | 8.23 | −1.694 | 0.16 | 10.389 | 64.45 | 25.20 | −76.27 | −214.45 | no |

Modes that are imaginary or under 0.1 THz are left out of the sums, and take their entropy with them. So the fit uses the longest run of volumes round the static one in which a real lowest mode keeps a third of its frequency, the share that is left out changes by under 0.05%, the cell relaxed, and the results lie on smooth curves.

The static energy is fitted by a third-order Birch–Murnaghan curve, which gives the calculated pressures within 0.02 GPa, and the phonons' free energy by a parabola, which misses it at 300 K by at most 0.149 meV per atom. Their sum F is least at the equilibrium volume. There B = V·∂²F/∂V², α = (∂s/∂V)/B with s the entropy, and Cp = Cv + T·V·B·α².

| T (K) | Volume (Å³/atom) | B (GPa) | α volume (10⁻⁶/K) | The same to first order | Cp (J/(K mol of atoms)) |
| --- | --- | --- | --- | --- | --- |
| 0 | 14.1842 | 26.6 | 0.0 | 0.0 | 0.000 |
| 50 | 14.1894 | 26.5 | 17.5 | 25.1 | 4.988 |
| 75 | 14.1972 | 26.4 | 24.9 | 34.1 | 7.666 |
| 100 | 14.2068 | 26.3 | 30.2 | 40.0 | 9.854 |
| 125 | 14.2183 | 26.1 | 34.1 | 44.2 | 11.698 |
| 150 | 14.2312 | 26.0 | 37.2 | 47.3 | 13.274 |
| 200 | 14.2593 | 25.7 | 41.4 | 51.5 | 15.816 |
| 250 | 14.2896 | 25.4 | 44.2 | 54.0 | 17.746 |
| 300 | 14.3222 | 25.0 | 46.1 | 55.7 | 19.223 |
| 350 | 14.3558 | 24.7 | 47.5 | 56.8 | 20.356 |
| 400 | 14.3902 | 24.4 | 48.7 | 57.5 | 21.233 |
| 450 | 14.4257 | 24.1 | 49.6 | 58.1 | 21.919 |
| 500 | 14.4616 | 23.8 | 50.3 | 58.5 | 22.464 |
| 600 | 14.5356 | 23.2 | 51.6 | 59.1 | 23.259 |
| 700 | 14.6118 | 22.5 | 52.7 | 59.4 | 23.803 |
| 800 | 14.6894 | 22.0 | 53.6 | 59.6 | 24.196 |
| 900 | 14.7689 | 21.4 | 54.5 | 59.8 | 24.493 |
| 1000 | 14.8503 | 20.8 | 55.2 | none | 24.728 |

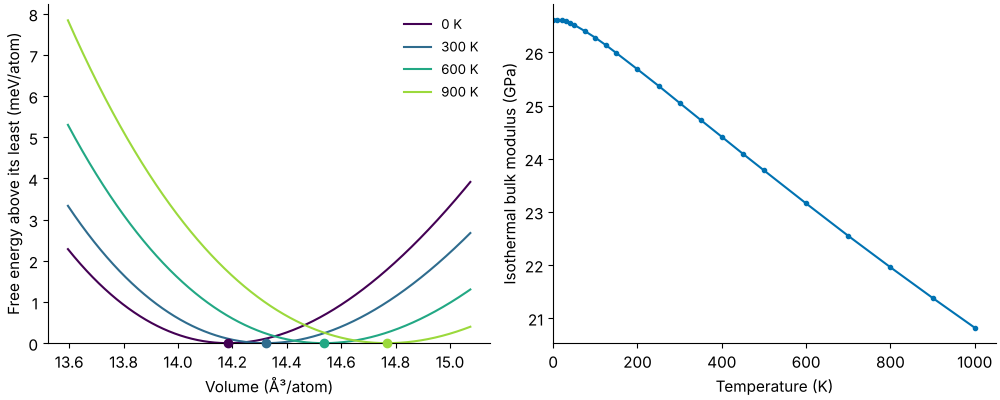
The fitted quasi-harmonic free energy of S1 against volume, each curve measured from its own lowest value, with a dot on each minimum that lies inside the range (left). The bulk modulus is the curvature at the minimum (right).

#### Error bars

The first-order calculation was repeated with a supercell of 1288 atoms, a mesh of 6×6×4 and strains of ±1.0%. Its lowest mode is 0.12i THz. At 300 K the two runs give the following.

| Run | α along a (10⁻⁶/K) | along b | along c | α volume | γ = αBV/Cv | Static B (GPa) | Cp (J/(K mol of atoms)) | Entropy (J/(K mol of atoms)) |
| --- | --- | --- | --- | --- | --- | --- | --- | --- |
| Main | 19.51 | 21.96 | 15.41 | 55.67 | 0.66 | 26.80 | 19.29 | 23.80 |
| Repeated | 18.45 | 18.67 | 11.92 | 47.98 | 0.58 | 27.02 | 19.23 | 23.80 |

| Value | Source | Arithmetic | Change |
| --- | --- | --- | --- |
| Volume expansion, first order (10⁻⁶/K) | supercell, mesh and strain | 47.98 − 55.67 | −7.69 |
| Volume expansion, first order (10⁻⁶/K) | the two theories | 46.12 − 55.67 | −9.55 |
| Volume expansion, quasi-harmonic over volume (10⁻⁶/K) | the two theories | 55.67 − 46.12 | 9.55 |
| Grüneisen parameter, αBV/Cv | supercell, mesh and strain | 0.58 − 0.66 | −0.08 |
| Grüneisen parameter, αBV/Cv | the two theories | −9.55 × 0.0119, which is BV/Cv in 10⁶ K | −0.11 |
| Cp (J/(K mol of atoms)) | supercell, mesh and strain | 19.23 − 19.29 | −0.06 |
| Cp (J/(K mol of atoms)) | the expansion's bar | 2 × 12.26/55.67 × 0.23, which is Cp − Cv | 0.10 |
| Vibrational entropy (J/(K mol of atoms)) | supercell, mesh and strain | 23.80 − 23.80 | 0.00 |
| Static bulk modulus (GPa) | supercell, mesh and strain | 27.02 − 26.80 | 0.22 |

A value's bar is the root of the sum of the squares of its changes, and at least one in the last place that is printed.

### The polymorph's values

| At 300 K | Value | Error bar | The bar covers |
| --- | --- | --- | --- |
| Volume expansion, first order (10⁻⁶/K) | 55.7 | ±12.3 | supercell, mesh and strain; the two theories |
| Volume expansion, quasi-harmonic over volume (10⁻⁶/K) | 46.1 | ±9.6 | the two theories |
| Grüneisen parameter, αBV/Cv | 0.66 | ±0.14 | supercell, mesh and strain; the two theories |
| Cp (J/(K mol of atoms)) | 19.29 | ±0.12 | supercell, mesh and strain; the expansion's bar |
| Vibrational entropy (J/(K mol of atoms)) | 23.80 | ±0.01 | supercell, mesh and strain |
| Static bulk modulus (GPa) | 26.8 | ±0.2 | supercell, mesh and strain |
| Bulk modulus, quasi-harmonic over volume (GPa) | 25.0 | not calculated | nothing |
| Cp (J/(g K)) | 0.523 | ±0.003 | supercell, mesh and strain; the expansion's bar |
| Debye temperature of the hot limit, from the mean square frequency (K) | 819 | not calculated | nothing |

The linear expansion of S1 at 300 K, to first order and in 10⁻⁶/K, is:

| Run | Along a | Along b | Along c | Least principal value | Middle | Greatest |
| --- | --- | --- | --- | --- | --- | --- |
| Main | 19.5 | 22.0 | 15.4 | 6.5 | 15.2 | 34.0 |
| Repeated with other settings | 18.5 | 18.7 | 11.9 | 8.1 | 12.6 | 27.3 |

As a test, six supercells were drawn from the harmonic phonons' own distribution of displacements, with zero-point motion. This is the rms force that the harmonic constants miss in them, as a share of the whole, at the first of 100, 300 and 600 K where it passes 40%. The test's supercell is smaller than the phonons', and has harmonic constants of its own. A large share need not shift an element's mean frequency much.

| T (K) | All atoms of S1 | O | Mg | Cu | Se |
| --- | --- | --- | --- | --- | --- |
| 600 | 40% | 43% | 40% | 45% | 35% |

No bar covers anharmonicity beyond the quasi-harmonic level or the functional's error. For Cu in S1 45% of the rms force isn't harmonic at 600 K, so that element's motion is rough from there. No separate long-range electric term is added to the phonons, so the splitting of longitudinal from transverse optical modes is missing at Γ and rough near it. Values above room temperature assume that the phase survives.

## Thermal conductivity of the lattice of polymorph S1

The phonons here are calculated in the learned interatomic potential that was used for the structure search.

Phonons carry heat in two ways. Each mode travels as a particle until it is scattered, which gives κ = Σ c·v·v·τ/V from its heat capacity c, group velocity v and lifetime τ. Where branches lie closer together than their widths, heat also passes between them like a wave. That second part, the coherence, comes from the terms of the Green–Kubo formula that join two different branches at one wave vector, each weighted by a Lorentzian of their difference in frequency with the sum of their widths. It is negligible in simple crystals, but its share grows with temperature, and it can dominate in large or soft cells. Both need the modes' widths, and so the cubic part of the energy.

### Polymorph S1

The structure (56 atoms in the primitive cell) is at rest in the potential, and its harmonic constants come from a supercell of 3248 atoms.

#### How anharmonic it is

Six supercells were drawn at each temperature from the harmonic phonons' own distribution of displacements, with zero-point motion and without modes under 0.3 THz. The measure is the rms of the force that the harmonic constants miss, over the rms of the whole force. The test's supercell is smaller than the phonons', and has harmonic constants of its own. Perturbation theory is taken here to be rough where that passes 0.4.

| T (K) | All atoms | O | Mg | Cu | Se |
| --- | --- | --- | --- | --- | --- |
| 100 | 0.196 | 0.194 | 0.254 | 0.226 | 0.192 |
| 300 | 0.290 | 0.301 | 0.328 | 0.290 | 0.272 |
| 600 | 0.400 | 0.429 | 0.398 | 0.446 | 0.350 |

#### Third-order force constants

Each atom of the primitive cell was moved by ±0.03 Å along each axis, together with each atom within 5.26 Å of it, in a supercell of 224 atoms. That took 89,208 supercells. From the force F on a third atom, Φ = −[F(+,+) − F(+,−) − F(−,+) + F(−,−)]/(4h²), where h is the step. The constants were kept for the 52,406 ordered sets of three atoms, the first in the primitive cell, that all lie within that range of one another. They should not depend on the order of the three, and averaging over the orders changed them by 0.56%. They should also sum to zero over any one atom, since moving the whole crystal costs nothing. The cut-off breaks that rule slightly, and restoring it changed them by 0.60%.

#### Widths

A mode decays into two others, or merges with one, at a rate given by the golden rule, and its width is that rate over 2π. The sum runs over a mesh of 75 wave vectors, of which 38 are distinct, with tetrahedra for the conservation of energy. Natural isotopes add a width that doesn't depend on temperature. Widths here are full widths in THz, and a lifetime is τ = 1/(2π × width). These are the optical modes at Γ. The rule fails for a mode that is wider than its frequency, and overstates the isotopes' width in a flat branch. No separate long-range electric term is added to the phonons, so the splitting of longitudinal from transverse optical modes is missing at Γ and rough near it.

| Mode | THz | Width at 100 K | 300 K | 600 K | From isotopes | Lifetime at 300 K (ps) |
| --- | --- | --- | --- | --- | --- | --- |
| 4 | 1.28 | 0.0173 | 0.0597 | 0.1219 | 0.0001 | 2.66 |
| 5 | 1.39 | 0.0117 | 0.0417 | 0.0854 | 0.0001 | 3.81 |
| 6 | 1.42 | 0.0232 | 0.0809 | 0.1652 | 0.0001 | 1.96 |
| 7 | 1.59 | 0.0292 | 0.1028 | 0.2099 | 0.0003 | 1.54 |
| 8 | 1.61 | 0.0254 | 0.0924 | 0.1895 | 0.0003 | 1.72 |
| 9 | 1.68 | 0.0153 | 0.0540 | 0.1104 | 0.0005 | 2.92 |
| 10 | 1.70 | 0.0222 | 0.0797 | 0.1634 | 0.0003 | 1.99 |
| 11 | 1.80 | 0.0268 | 0.0988 | 0.2031 | 0.0003 | 1.61 |
| 12 | 1.87 | 0.0158 | 0.0588 | 0.1215 | 0.0004 | 2.69 |
| 13 | 1.96 | 0.0175 | 0.0631 | 0.1293 | 0.0005 | 2.50 |
| 14 | 2.07 | 0.0267 | 0.0979 | 0.2013 | 0.0004 | 1.62 |
| 15 | 2.10 | 0.0230 | 0.0808 | 0.1649 | 0.0009 | 1.95 |
| 16 | 2.18 | 0.0323 | 0.1149 | 0.2351 | 0.0010 | 1.37 |
| 17 | 2.24 | 0.0214 | 0.0757 | 0.1553 | 0.0006 | 2.09 |
| 18 | 2.32 | 0.0171 | 0.0610 | 0.1249 | 0.0008 | 2.57 |
| 19 | 2.34 | 0.0148 | 0.0568 | 0.1181 | 0.0006 | 2.77 |
| 20 | 2.45 | 0.0372 | 0.1319 | 0.2717 | 0.0004 | 1.20 |
| 21 | 2.46 | 0.0213 | 0.0793 | 0.1643 | 0.0004 | 2.00 |
| 22 | 2.51 | 0.0318 | 0.1100 | 0.2247 | 0.0011 | 1.43 |
| 23 | 2.54 | 0.0209 | 0.0735 | 0.1510 | 0.0014 | 2.12 |
| 24 | 2.66 | 0.0165 | 0.0575 | 0.1179 | 0.0011 | 2.72 |
| 25 | 2.71 | 0.0287 | 0.0991 | 0.2029 | 0.0009 | 1.59 |
| 26 | 2.72 | 0.0189 | 0.0660 | 0.1350 | 0.0008 | 2.38 |
| 27 | 2.86 | 0.0228 | 0.0824 | 0.1708 | 0.0013 | 1.90 |
| 28 | 2.87 | 0.0161 | 0.0557 | 0.1139 | 0.0006 | 2.83 |
| 29 | 2.92 | 0.0392 | 0.1337 | 0.2731 | 0.0010 | 1.18 |
| 30 | 3.00 | 0.0287 | 0.1020 | 0.2097 | 0.0009 | 1.55 |
| 31 | 3.05 | 0.0283 | 0.1011 | 0.2086 | 0.0016 | 1.55 |
| 32 | 3.06 | 0.0294 | 0.1019 | 0.2087 | 0.0014 | 1.54 |
| 33 | 3.18 | 0.0408 | 0.1353 | 0.2754 | 0.0007 | 1.17 |
| 34 | 3.22 | 0.0434 | 0.1425 | 0.2895 | 0.0019 | 1.10 |
| 35 | 3.27 | 0.0260 | 0.0916 | 0.1877 | 0.0008 | 1.72 |
| 36 | 3.34 | 0.0243 | 0.0818 | 0.1668 | 0.0009 | 1.93 |
| 37 | 3.47 | 0.0513 | 0.1732 | 0.3537 | 0.0009 | 0.914 |
| 38 | 3.51 | 0.0365 | 0.1270 | 0.2610 | 0.0009 | 1.24 |
| 39 | 3.68 | 0.0383 | 0.1273 | 0.2595 | 0.0010 | 1.24 |
| 40 | 3.68 | 0.0321 | 0.1073 | 0.2189 | 0.0010 | 1.47 |
| 41 | 3.73 | 0.0422 | 0.1433 | 0.2932 | 0.0007 | 1.11 |
| 42 | 3.75 | 0.0475 | 0.1602 | 0.3274 | 0.0011 | 0.987 |
| 43 | 3.92 | 0.0676 | 0.2254 | 0.4584 | 0.0009 | 0.703 |
| 44 | 3.96 | 0.0732 | 0.2351 | 0.4767 | 0.0014 | 0.673 |
| 45 | 3.96 | 0.0574 | 0.1891 | 0.3854 | 0.0015 | 0.835 |
| 46 | 4.00 | 0.0356 | 0.1185 | 0.2416 | 0.0026 | 1.31 |
| 47 | 4.05 | 0.0354 | 0.1220 | 0.2508 | 0.0027 | 1.28 |
| 48 | 4.08 | 0.0437 | 0.1465 | 0.2980 | 0.0017 | 1.07 |
| 49 | 4.17 | 0.0435 | 0.1452 | 0.2972 | 0.0019 | 1.08 |
| 50 | 4.29 | 0.0482 | 0.1555 | 0.3157 | 0.0008 | 1.02 |
| 51 | 4.45 | 0.0672 | 0.2228 | 0.4549 | 0.0019 | 0.708 |
| 52 | 4.50 | 0.0493 | 0.1649 | 0.3375 | 0.0015 | 0.956 |
| 53 | 4.56 | 0.0713 | 0.2393 | 0.4887 | 0.0010 | 0.662 |
| 54 | 4.64 | 0.0474 | 0.1572 | 0.3205 | 0.0008 | 1.01 |
| 55 | 4.68 | 0.0917 | 0.2875 | 0.5815 | 0.0008 | 0.552 |
| 56 | 4.94 | 0.0969 | 0.3269 | 0.6674 | 0.0010 | 0.485 |
| 57 | 5.02 | 0.0738 | 0.2335 | 0.4732 | 0.0014 | 0.677 |
| 58 | 5.15 | 0.0561 | 0.1928 | 0.3975 | 0.0010 | 0.821 |
| 59 | 5.27 | 0.0414 | 0.1380 | 0.2829 | 0.0015 | 1.14 |
| 60 | 5.34 | 0.0709 | 0.2359 | 0.4848 | 0.0010 | 0.672 |
| 61 | 5.35 | 0.1048 | 0.3382 | 0.6895 | 0.0014 | 0.469 |
| 62 | 5.50 | 0.0770 | 0.2429 | 0.4945 | 0.0007 | 0.653 |
| 63 | 5.53 | 0.0527 | 0.1775 | 0.3664 | 0.0007 | 0.893 |
| 64 | 5.58 | 0.0744 | 0.2379 | 0.4839 | 0.0008 | 0.667 |
| 65 | 5.83 | 0.0936 | 0.2940 | 0.5988 | 0.0001 | 0.541 |
| 66 | 6.05 | 0.0814 | 0.2732 | 0.5634 | 0.0007 | 0.581 |
| 67 | 6.21 | 0.1022 | 0.3121 | 0.6337 | 0.0020 | 0.507 |
| 68 | 6.25 | 0.1247 | 0.3840 | 0.7790 | 0.0016 | 0.413 |
| 69 | 6.38 | 0.0842 | 0.2649 | 0.5396 | 0.0014 | 0.598 |
| 70 | 6.57 | 0.0966 | 0.2819 | 0.5665 | 0.0048 | 0.555 |
| 71 | 6.68 | 0.1361 | 0.4413 | 0.8994 | 0.0033 | 0.358 |
| 72 | 6.75 | 0.0813 | 0.2568 | 0.5276 | 0.0047 | 0.609 |
| 73 | 6.97 | 0.1084 | 0.3577 | 0.7378 | 0.0036 | 0.440 |
| 74 | 7.05 | 0.1154 | 0.3964 | 0.8192 | 0.0060 | 0.395 |
| 75 | 7.28 | 0.0638 | 0.2087 | 0.4328 | 0.0021 | 0.755 |
| 76 | 7.39 | 0.0529 | 0.1903 | 0.4009 | 0.0118 | 0.788 |
| 77 | 7.57 | 0.0758 | 0.2583 | 0.5414 | 0.0045 | 0.606 |
| 78 | 7.72 | 0.0817 | 0.2774 | 0.5760 | 0.0113 | 0.551 |
| 79 | 8.01 | 0.0796 | 0.2688 | 0.5563 | 0.0108 | 0.569 |
| 80 | 8.13 | 0.0825 | 0.2915 | 0.6154 | 0.0060 | 0.535 |
| 81 | 8.18 | 0.1053 | 0.3543 | 0.7363 | 0.0102 | 0.437 |
| 82 | 8.31 | 0.0898 | 0.2989 | 0.6209 | 0.0070 | 0.520 |
| 83 | 8.39 | 0.1011 | 0.3463 | 0.7153 | 0.0171 | 0.438 |
| 84 | 8.41 | 0.1285 | 0.4478 | 0.9371 | 0.0376 | 0.328 |
| 85 | 8.45 | 0.1127 | 0.3653 | 0.7545 | 0.0231 | 0.410 |
| 86 | 8.46 | 0.0932 | 0.2858 | 0.5839 | 0.0091 | 0.540 |
| 87 | 8.60 | 0.1756 | 0.5030 | 1.0121 | 0.0208 | 0.304 |
| 88 | 8.68 | 0.1252 | 0.3957 | 0.8112 | 0.0125 | 0.390 |
| 89 | 8.95 | 0.0879 | 0.2868 | 0.5906 | 0.0144 | 0.528 |
| 90 | 9.02 | 0.0859 | 0.2796 | 0.5741 | 0.0273 | 0.519 |
| 91 | 9.14 | 0.1305 | 0.3935 | 0.8058 | 0.0273 | 0.378 |
| 92 | 9.43 | 0.1114 | 0.3761 | 0.7765 | 0.0383 | 0.384 |
| 93 | 9.50 | 0.0688 | 0.2302 | 0.4775 | 0.0021 | 0.685 |
| 94 | 9.64 | 0.0723 | 0.2537 | 0.5370 | 0.0177 | 0.586 |
| 95 | 9.94 | 0.1144 | 0.3649 | 0.7661 | 0.0000 | 0.436 |
| 96 | 10.06 | 0.1252 | 0.3633 | 0.7418 | 0.0049 | 0.432 |
| 97 | 10.19 | 0.0914 | 0.2849 | 0.5862 | 0.0017 | 0.555 |
| 98 | 10.41 | 0.1062 | 0.3339 | 0.6969 | 0.1112 | 0.358 |
| 99 | 10.60 | 0.1087 | 0.3524 | 0.7344 | 0.0363 | 0.410 |
| 100 | 10.70 | 0.0973 | 0.2855 | 0.5839 | 0.0060 | 0.546 |
| 101 | 10.72 | 0.1545 | 0.4434 | 0.8988 | 0.0110 | 0.350 |
| 102 | 11.03 | 0.1283 | 0.3839 | 0.7873 | 0.0059 | 0.408 |
| 103 | 11.13 | 0.0818 | 0.2218 | 0.4465 | 0.0014 | 0.713 |
| 104 | 11.35 | 0.1034 | 0.2967 | 0.6116 | 0.0319 | 0.484 |
| 105 | 11.49 | 0.1285 | 0.3381 | 0.6760 | 0.0184 | 0.446 |
| 106 | 11.70 | 0.1431 | 0.3724 | 0.7454 | 0.0049 | 0.422 |
| 107 | 11.76 | 0.1256 | 0.3340 | 0.6724 | 0.0000 | 0.477 |
| 108 | 11.94 | 0.1039 | 0.2962 | 0.6023 | 0.0048 | 0.529 |
| 109 | 12.04 | 0.1487 | 0.4149 | 0.8538 | 0.0072 | 0.377 |
| 110 | 12.07 | 0.2072 | 0.5484 | 1.1180 | 0.0063 | 0.287 |
| 111 | 12.21 | 0.1311 | 0.3783 | 0.7880 | 0.0150 | 0.405 |
| 112 | 12.27 | 0.1316 | 0.3517 | 0.7045 | 0.0139 | 0.435 |
| 113 | 12.30 | 0.1579 | 0.4666 | 1.0051 | 0.0023 | 0.339 |
| 114 | 12.40 | 0.1560 | 0.4361 | 0.9191 | 0.0102 | 0.357 |
| 115 | 12.51 | 0.1222 | 0.3051 | 0.6139 | 0.0043 | 0.514 |
| 116 | 12.56 | 0.1555 | 0.4147 | 0.8427 | 0.0096 | 0.375 |
| 117 | 13.73 | 0.1675 | 0.4691 | 0.9766 | 0.0566 | 0.303 |
| 118 | 13.81 | 0.1880 | 0.4835 | 0.9662 | 0.0069 | 0.325 |
| 119 | 14.00 | 0.2180 | 0.5848 | 1.1891 | 0.0020 | 0.271 |
| 120 | 14.15 | 0.1829 | 0.4335 | 0.8587 | 0.0095 | 0.359 |
| 121 | 14.33 | 0.2131 | 0.5497 | 1.1088 | 0.0099 | 0.284 |
| 122 | 14.38 | 0.1814 | 0.4399 | 0.8819 | 0.0170 | 0.348 |
| 123 | 14.64 | 0.1318 | 0.3476 | 0.7261 | 0.0197 | 0.433 |
| 124 | 14.68 | 0.1357 | 0.3891 | 0.8081 | 0.0065 | 0.402 |
| 125 | 15.02 | 0.1946 | 0.4729 | 0.9528 | 0.0000 | 0.337 |
| 126 | 15.23 | 0.1519 | 0.3753 | 0.7620 | 0.0337 | 0.389 |
| 127 | 15.25 | 0.2098 | 0.5218 | 1.0482 | 0.0166 | 0.296 |
| 128 | 15.52 | 0.2435 | 0.5552 | 1.0935 | 0.0000 | 0.287 |
| 129 | 15.91 | 0.3368 | 0.7604 | 1.4634 | 0.0000 | 0.209 |
| 130 | 16.50 | 0.3161 | 0.6478 | 1.2420 | 0.0375 | 0.232 |
| 131 | 16.62 | 0.3885 | 0.7519 | 1.4217 | 0.0105 | 0.209 |
| 132 | 16.70 | 0.2050 | 0.4392 | 0.8477 | 0.0236 | 0.344 |
| 133 | 16.74 | 0.1763 | 0.3843 | 0.7415 | 0.0117 | 0.402 |
| 134 | 16.86 | 0.2124 | 0.4445 | 0.8568 | 0.0132 | 0.348 |
| 135 | 16.97 | 0.2178 | 0.4389 | 0.8387 | 0.0076 | 0.356 |
| 136 | 17.49 | 0.1486 | 0.3071 | 0.5865 | 0.0124 | 0.498 |
| 137 | 18.26 | 0.1176 | 0.2924 | 0.5945 | 0.0210 | 0.508 |
| 138 | 18.71 | 0.1402 | 0.3381 | 0.6725 | 0.0052 | 0.464 |
| 139 | 18.90 | 0.1369 | 0.3095 | 0.6125 | 0.0144 | 0.491 |
| 140 | 19.06 | 0.1236 | 0.2593 | 0.5051 | 0.0063 | 0.599 |
| 141 | 21.95 | 0.0969 | 0.1750 | 0.3222 | 0.3108 | 0.328 |
| 142 | 22.09 | 0.1529 | 0.2603 | 0.4705 | 0.0000 | 0.611 |
| 143 | 22.38 | 0.1546 | 0.2648 | 0.4805 | 0.0000 | 0.601 |
| 144 | 22.46 | 0.2246 | 0.3669 | 0.6552 | 0.0000 | 0.434 |
| 145 | 22.73 | 0.1315 | 0.2302 | 0.4200 | 0.0357 | 0.598 |
| 146 | 22.74 | 0.2163 | 0.3562 | 0.6378 | 0.0247 | 0.418 |
| 147 | 22.97 | 0.1423 | 0.2386 | 0.4300 | 0.0247 | 0.604 |
| 148 | 22.99 | 0.1341 | 0.2460 | 0.4550 | 0.0388 | 0.559 |
| 149 | 23.75 | 0.3728 | 0.5510 | 0.9526 | 0.2085 | 0.210 |
| 150 | 23.93 | 0.2398 | 0.3905 | 0.6970 | 0.0000 | 0.408 |
| 151 | 24.24 | 0.2672 | 0.4194 | 0.7392 | 0.1338 | 0.288 |
| 152 | 24.49 | 0.2829 | 0.4370 | 0.7657 | 0.0233 | 0.346 |
| 153 | 24.72 | 0.4227 | 0.6135 | 1.0488 | 0.0332 | 0.246 |
| 154 | 24.73 | 0.4157 | 0.5854 | 0.9903 | 0.0350 | 0.257 |
| 155 | 24.97 | 0.3117 | 0.4612 | 0.7909 | 0.0331 | 0.322 |
| 156 | 24.97 | 0.2915 | 0.4298 | 0.7366 | 0.0313 | 0.345 |
| 157 | 25.66 | 0.1475 | 0.2782 | 0.5132 | 0.1866 | 0.342 |
| 158 | 25.72 | 0.1266 | 0.2324 | 0.4240 | 0.0437 | 0.577 |
| 159 | 26.25 | 0.0739 | 0.1312 | 0.2372 | 0.0466 | 0.895 |
| 160 | 26.34 | 0.0797 | 0.1228 | 0.2120 | 0.0995 | 0.716 |
| 161 | 26.38 | 0.1130 | 0.1738 | 0.3001 | 0.0015 | 0.907 |
| 162 | 26.54 | 0.1233 | 0.2024 | 0.3569 | 0.0178 | 0.723 |
| 163 | 26.94 | 0.2393 | 0.3299 | 0.5491 | 0.0949 | 0.375 |
| 164 | 26.94 | 0.1584 | 0.2479 | 0.4292 | 0.0602 | 0.516 |
| 165 | 26.97 | 0.1172 | 0.1954 | 0.3444 | 0.1681 | 0.438 |
| 166 | 27.08 | 0.1035 | 0.1859 | 0.3338 | 0.0082 | 0.820 |
| 167 | 28.22 | 0.0585 | 0.1051 | 0.1878 | 0.1825 | 0.553 |
| 168 | 28.36 | 0.0642 | 0.1122 | 0.1991 | 0.4259 | 0.296 |

Over the whole mesh at 300 K, with the branches numbered by frequency and the means weighted by heat capacity:

| Branch | Mean THz | Heat capacity (kJ/(m³ K)) | Mean speed (km/s) | Mean width (THz) | Particle conductivity (mW/(m K)) |
| --- | --- | --- | --- | --- | --- |
| 1 | 0.85 | 17.2 | 1.199 | 0.0308 | 91.3 |
| 2 | 0.98 | 17.2 | 1.325 | 0.0363 | 117.2 |
| 3 | 1.16 | 17.2 | 1.196 | 0.0447 | 54.8 |
| 4 | 1.28 | 17.4 | 0.875 | 0.0586 | 22.5 |
| 5 | 1.38 | 17.4 | 0.701 | 0.0588 | 11.3 |
| 6 | 1.48 | 17.4 | 0.565 | 0.0663 | 6.5 |
| 7 | 1.57 | 17.4 | 0.577 | 0.0638 | 6.3 |
| 8 | 1.63 | 17.4 | 0.470 | 0.0609 | 4.5 |
| 9 | 1.69 | 17.4 | 0.513 | 0.0644 | 5.1 |
| 10 | 1.76 | 17.4 | 0.416 | 0.0704 | 3.1 |
| 11 | 1.82 | 17.4 | 0.445 | 0.0746 | 3.0 |
| 12 | 1.87 | 17.4 | 0.398 | 0.0762 | 2.8 |
| 13 | 1.94 | 17.4 | 0.464 | 0.0735 | 3.5 |
| 14 | 2.01 | 17.3 | 0.478 | 0.0728 | 3.8 |
| 15 | 2.08 | 17.3 | 0.331 | 0.0763 | 1.6 |
| 16 | 2.14 | 17.3 | 0.342 | 0.0748 | 1.8 |
| 17 | 2.19 | 17.3 | 0.300 | 0.0798 | 1.3 |
| 18 | 2.24 | 17.3 | 0.376 | 0.0708 | 2.4 |
| 19 | 2.31 | 17.3 | 0.351 | 0.0856 | 1.7 |
| 20 | 2.38 | 17.3 | 0.316 | 0.0779 | 1.8 |
| 21 | 2.44 | 17.3 | 0.402 | 0.0763 | 2.6 |
| 22 | 2.51 | 17.3 | 0.382 | 0.0880 | 2.2 |
| 23 | 2.56 | 17.3 | 0.392 | 0.0848 | 2.1 |
| 24 | 2.63 | 17.2 | 0.397 | 0.0812 | 2.1 |
| 25 | 2.68 | 17.2 | 0.355 | 0.0882 | 1.7 |
| 26 | 2.74 | 17.2 | 0.355 | 0.0937 | 1.4 |
| 27 | 2.79 | 17.2 | 0.371 | 0.1086 | 1.7 |
| 28 | 2.84 | 17.2 | 0.349 | 0.1040 | 1.4 |
| 29 | 2.92 | 17.2 | 0.363 | 0.1104 | 1.3 |
| 30 | 2.98 | 17.2 | 0.362 | 0.1141 | 1.3 |
| 31 | 3.06 | 17.2 | 0.379 | 0.1212 | 1.3 |
| 32 | 3.12 | 17.1 | 0.400 | 0.1225 | 1.6 |
| 33 | 3.19 | 17.1 | 0.419 | 0.1195 | 1.8 |
| 34 | 3.26 | 17.1 | 0.420 | 0.1292 | 1.4 |
| 35 | 3.33 | 17.1 | 0.426 | 0.1370 | 1.4 |
| 36 | 3.42 | 17.1 | 0.509 | 0.1395 | 2.0 |
| 37 | 3.50 | 17.0 | 0.398 | 0.1482 | 1.2 |
| 38 | 3.58 | 17.0 | 0.466 | 0.1406 | 1.9 |
| 39 | 3.64 | 17.0 | 0.401 | 0.1518 | 1.1 |
| 40 | 3.70 | 17.0 | 0.372 | 0.1432 | 1.0 |
| 41 | 3.77 | 17.0 | 0.408 | 0.1388 | 1.3 |
| 42 | 3.82 | 17.0 | 0.417 | 0.1388 | 1.4 |
| 43 | 3.88 | 16.9 | 0.399 | 0.1493 | 1.2 |
| 44 | 3.94 | 16.9 | 0.340 | 0.1429 | 0.9 |
| 45 | 4.00 | 16.9 | 0.317 | 0.1381 | 0.8 |
| 46 | 4.05 | 16.9 | 0.288 | 0.1496 | 0.6 |
| 47 | 4.11 | 16.9 | 0.390 | 0.1628 | 1.0 |
| 48 | 4.17 | 16.9 | 0.400 | 0.1578 | 1.1 |
| 49 | 4.24 | 16.8 | 0.347 | 0.1726 | 0.8 |
| 50 | 4.32 | 16.8 | 0.459 | 0.1979 | 1.3 |
| 51 | 4.41 | 16.8 | 0.443 | 0.2030 | 1.0 |
| 52 | 4.47 | 16.8 | 0.331 | 0.2175 | 0.5 |
| 53 | 4.55 | 16.7 | 0.437 | 0.2352 | 0.9 |
| 54 | 4.63 | 16.7 | 0.384 | 0.2245 | 0.8 |
| 55 | 4.73 | 16.7 | 0.461 | 0.2295 | 0.9 |
| 56 | 4.86 | 16.6 | 0.556 | 0.2471 | 1.4 |
| 57 | 4.95 | 16.6 | 0.478 | 0.2407 | 1.0 |
| 58 | 5.04 | 16.6 | 0.594 | 0.2266 | 1.7 |
| 59 | 5.17 | 16.5 | 0.513 | 0.2260 | 1.3 |
| 60 | 5.28 | 16.5 | 0.458 | 0.2149 | 1.0 |
| 61 | 5.37 | 16.5 | 0.471 | 0.2310 | 1.0 |
| 62 | 5.48 | 16.4 | 0.566 | 0.2492 | 1.4 |
| 63 | 5.61 | 16.4 | 0.664 | 0.2472 | 1.8 |
| 64 | 5.73 | 16.3 | 0.569 | 0.2564 | 1.3 |
| 65 | 5.90 | 16.3 | 0.554 | 0.2695 | 1.2 |
| 66 | 6.04 | 16.2 | 0.485 | 0.3154 | 0.8 |
| 67 | 6.21 | 16.1 | 0.494 | 0.3037 | 0.8 |
| 68 | 6.30 | 16.1 | 0.516 | 0.3241 | 0.9 |
| 69 | 6.42 | 16.0 | 0.478 | 0.3025 | 0.8 |
| 70 | 6.54 | 16.0 | 0.499 | 0.3523 | 0.8 |
| 71 | 6.67 | 15.9 | 0.397 | 0.3293 | 0.5 |
| 72 | 6.75 | 15.9 | 0.291 | 0.3180 | 0.3 |
| 73 | 6.93 | 15.8 | 0.404 | 0.3571 | 0.5 |
| 74 | 7.07 | 15.7 | 0.469 | 0.3148 | 0.7 |
| 75 | 7.24 | 15.7 | 0.494 | 0.2698 | 1.0 |
| 76 | 7.39 | 15.6 | 0.531 | 0.2484 | 1.1 |
| 77 | 7.55 | 15.5 | 0.515 | 0.2738 | 1.0 |
| 78 | 7.69 | 15.4 | 0.460 | 0.2855 | 0.8 |
| 79 | 7.92 | 15.3 | 0.416 | 0.2854 | 0.6 |
| 80 | 8.06 | 15.3 | 0.433 | 0.2796 | 0.7 |
| 81 | 8.16 | 15.2 | 0.375 | 0.2973 | 0.5 |
| 82 | 8.26 | 15.2 | 0.334 | 0.2941 | 0.4 |
| 83 | 8.34 | 15.1 | 0.337 | 0.3378 | 0.4 |
| 84 | 8.40 | 15.1 | 0.318 | 0.3435 | 0.3 |
| 85 | 8.49 | 15.0 | 0.411 | 0.3875 | 0.4 |
| 86 | 8.56 | 15.0 | 0.453 | 0.4033 | 0.5 |
| 87 | 8.76 | 14.9 | 0.551 | 0.4022 | 0.8 |
| 88 | 8.88 | 14.8 | 0.633 | 0.4397 | 0.9 |
| 89 | 9.04 | 14.7 | 0.522 | 0.4132 | 0.8 |
| 90 | 9.14 | 14.7 | 0.604 | 0.4259 | 0.8 |
| 91 | 9.30 | 14.6 | 0.554 | 0.3645 | 0.8 |
| 92 | 9.43 | 14.5 | 0.497 | 0.3720 | 0.6 |
| 93 | 9.61 | 14.4 | 0.242 | 0.2945 | 0.2 |
| 94 | 9.69 | 14.4 | 0.234 | 0.2855 | 0.2 |
| 95 | 10.05 | 14.2 | 0.383 | 0.3689 | 0.4 |
| 96 | 10.13 | 14.1 | 0.390 | 0.3736 | 0.4 |
| 97 | 10.25 | 14.1 | 0.367 | 0.3600 | 0.3 |
| 98 | 10.41 | 14.0 | 0.337 | 0.4108 | 0.3 |
| 99 | 10.56 | 13.9 | 0.587 | 0.3593 | 0.8 |
| 100 | 10.72 | 13.8 | 0.492 | 0.3700 | 0.6 |
| 101 | 10.89 | 13.7 | 0.428 | 0.4165 | 0.4 |
| 102 | 11.04 | 13.6 | 0.442 | 0.3764 | 0.4 |
| 103 | 11.24 | 13.5 | 0.362 | 0.3115 | 0.5 |
| 104 | 11.36 | 13.4 | 0.337 | 0.3198 | 0.4 |
| 105 | 11.53 | 13.3 | 0.280 | 0.3007 | 0.2 |
| 106 | 11.65 | 13.2 | 0.271 | 0.3218 | 0.2 |
| 107 | 11.83 | 13.1 | 0.260 | 0.3703 | 0.2 |
| 108 | 11.92 | 13.0 | 0.326 | 0.3629 | 0.2 |
| 109 | 12.02 | 13.0 | 0.407 | 0.4076 | 0.4 |
| 110 | 12.10 | 12.9 | 0.364 | 0.3996 | 0.3 |
| 111 | 12.20 | 12.9 | 0.279 | 0.4481 | 0.2 |
| 112 | 12.26 | 12.8 | 0.310 | 0.4665 | 0.2 |
| 113 | 12.37 | 12.8 | 0.305 | 0.4496 | 0.2 |
| 114 | 12.46 | 12.7 | 0.330 | 0.4158 | 0.2 |
| 115 | 12.56 | 12.6 | 0.289 | 0.4539 | 0.2 |
| 116 | 12.65 | 12.6 | 0.337 | 0.4073 | 0.2 |
| 117 | 13.73 | 11.9 | 0.082 | 0.5436 | 0.0 |
| 118 | 13.86 | 11.8 | 0.323 | 0.4782 | 0.2 |
| 119 | 14.05 | 11.7 | 0.428 | 0.5038 | 0.3 |
| 120 | 14.16 | 11.6 | 0.344 | 0.4612 | 0.2 |
| 121 | 14.31 | 11.5 | 0.291 | 0.4782 | 0.1 |
| 122 | 14.39 | 11.5 | 0.301 | 0.5072 | 0.1 |
| 123 | 14.63 | 11.3 | 0.180 | 0.4356 | 0.1 |
| 124 | 14.88 | 11.1 | 0.506 | 0.4733 | 0.5 |
| 125 | 15.09 | 11.0 | 0.268 | 0.4682 | 0.1 |
| 126 | 15.24 | 10.9 | 0.161 | 0.4560 | 0.1 |
| 127 | 15.33 | 10.8 | 0.246 | 0.4704 | 0.1 |
| 128 | 15.44 | 10.8 | 0.171 | 0.4907 | 0.0 |
| 129 | 15.98 | 10.4 | 0.267 | 0.7033 | 0.1 |
| 130 | 16.51 | 10.1 | 0.088 | 0.6548 | 0.0 |
| 131 | 16.67 | 10.0 | 0.224 | 0.6924 | 0.0 |
| 132 | 16.72 | 10.0 | 0.256 | 0.4848 | 0.1 |
| 133 | 16.81 | 9.9 | 0.181 | 0.4926 | 0.0 |
| 134 | 16.91 | 9.8 | 0.353 | 0.4892 | 0.2 |
| 135 | 17.07 | 9.7 | 0.337 | 0.5286 | 0.1 |
| 136 | 17.54 | 9.4 | 0.155 | 0.3213 | 0.0 |
| 137 | 18.27 | 9.0 | 0.600 | 0.3162 | 0.7 |
| 138 | 18.47 | 8.9 | 0.959 | 0.3165 | 1.7 |
| 139 | 18.97 | 8.6 | 1.351 | 0.2689 | 4.0 |
| 140 | 19.46 | 8.3 | 2.030 | 0.3078 | 8.2 |
| 141 | 21.95 | 6.8 | 0.070 | 0.4346 | 0.0 |
| 142 | 22.19 | 6.7 | 0.376 | 0.3059 | 0.3 |
| 143 | 22.43 | 6.6 | 0.162 | 0.3738 | 0.0 |
| 144 | 22.55 | 6.5 | 0.575 | 0.2407 | 0.8 |
| 145 | 22.72 | 6.4 | 0.420 | 0.2355 | 0.3 |
| 146 | 22.88 | 6.4 | 0.280 | 0.2571 | 0.1 |
| 147 | 23.02 | 6.3 | 0.267 | 0.2868 | 0.1 |
| 148 | 23.15 | 6.2 | 0.855 | 0.2898 | 1.2 |
| 149 | 23.76 | 5.9 | 0.117 | 0.8206 | 0.0 |
| 150 | 24.08 | 5.8 | 0.634 | 0.4355 | 0.5 |
| 151 | 24.26 | 5.7 | 0.385 | 0.4657 | 0.4 |
| 152 | 24.52 | 5.5 | 0.483 | 0.5367 | 0.2 |
| 153 | 24.75 | 5.4 | 0.307 | 0.6563 | 0.1 |
| 154 | 24.81 | 5.4 | 0.298 | 0.6116 | 0.1 |
| 155 | 24.94 | 5.3 | 0.166 | 0.5025 | 0.0 |
| 156 | 25.07 | 5.3 | 0.595 | 0.4279 | 0.3 |
| 157 | 25.64 | 5.0 | 0.210 | 0.3376 | 0.1 |
| 158 | 25.72 | 5.0 | 0.301 | 0.3157 | 0.2 |
| 159 | 26.20 | 4.8 | 0.240 | 0.2193 | 0.1 |
| 160 | 26.31 | 4.7 | 0.243 | 0.1948 | 0.1 |
| 161 | 26.50 | 4.7 | 0.549 | 0.2240 | 0.4 |
| 162 | 26.72 | 4.6 | 0.461 | 0.2294 | 0.3 |
| 163 | 26.91 | 4.5 | 0.159 | 0.4082 | 0.0 |
| 164 | 26.97 | 4.5 | 0.147 | 0.3458 | 0.0 |
| 165 | 27.02 | 4.5 | 0.244 | 0.2991 | 0.1 |
| 166 | 27.19 | 4.4 | 0.453 | 0.2540 | 0.3 |
| 167 | 28.25 | 4.0 | 0.235 | 0.2819 | 0.1 |
| 168 | 28.36 | 3.9 | 0.205 | 0.3169 | 0.1 |

The heat capacity comes to 2.25 MJ/(m³ K), and the last column to 0.455 W/(m K). The mean mode moves at 0.44 km/s and has a width of 0.26 THz, against a mean spacing between branches of 28.47/168 = 0.17 THz. Weighted by the particle conductivity, the median speed is 1.56 km/s, the median lifetime 4.7 ps and the median mean free path 7.8 nm.

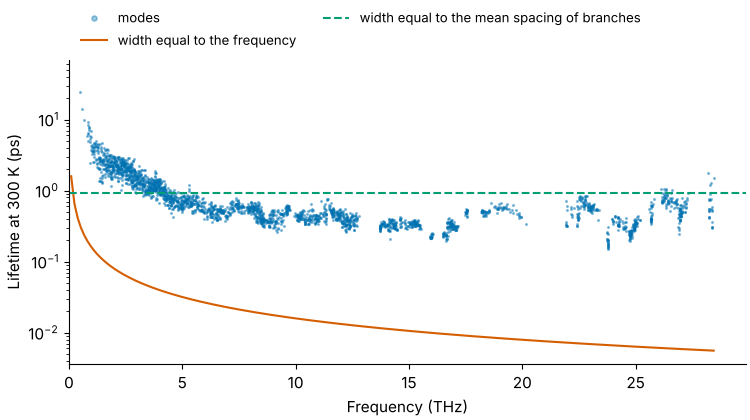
The lifetimes at 300 K of 2,500 modes of S1, picked at random from the mesh's distinct wave vectors. Modes below the dashed line overlap their neighbours, as do some above it where branches crowd. Below the solid line a mode would hardly oscillate, and none of those drawn lies there.

#### The conductivity

Conductivities are in W/(m K). x, y and z are the Cartesian axes in which the conventional cell's unit vectors are a = (−1.000, 0.000, 0.000), b = (0.033, −0.999, 0.000), c = (−0.102, −0.169, 0.980).

| T (K) | xx | yy | zz | yz | xz | xy | Mean as particles | Mean between branches | Mean in total | Width ÷ frequency, capped at 100%, mean by heat capacity |
| --- | --- | --- | --- | --- | --- | --- | --- | --- | --- | --- |
| 50 | 3.580 | 2.732 | 3.672 | 0.294 | −0.205 | 0.655 | 3.269 | 0.059 | 3.328 | 0.5% |
| 100 | 1.695 | 1.255 | 1.725 | 0.130 | −0.108 | 0.325 | 1.381 | 0.178 | 1.558 | 1.2% |
| 150 | 1.271 | 0.921 | 1.284 | 0.097 | −0.090 | 0.252 | 0.893 | 0.265 | 1.158 | 1.8% |
| 200 | 1.100 | 0.787 | 1.107 | 0.085 | −0.085 | 0.221 | 0.669 | 0.329 | 0.998 | 2.4% |
| 300 | 0.960 | 0.678 | 0.966 | 0.076 | −0.083 | 0.192 | 0.455 | 0.413 | 0.868 | 3.6% |
| 400 | 0.901 | 0.635 | 0.910 | 0.073 | −0.084 | 0.177 | 0.348 | 0.468 | 0.815 | 4.7% |
| 500 | 0.869 | 0.613 | 0.883 | 0.071 | −0.085 | 0.168 | 0.282 | 0.506 | 0.788 | 5.8% |
| 600 | 0.851 | 0.601 | 0.868 | 0.070 | −0.085 | 0.161 | 0.237 | 0.536 | 0.773 | 6.9% |
| 750 | 0.836 | 0.593 | 0.858 | 0.069 | −0.085 | 0.154 | 0.191 | 0.571 | 0.762 | 8.5% |
| 900 | 0.830 | 0.591 | 0.855 | 0.069 | −0.085 | 0.149 | 0.160 | 0.598 | 0.758 | 10.1% |

At 300 K the principal values are 0.554, 0.975 and 1.08, and the terms between branches give 48% of the mean. From 300 to 600 K the mean goes as T to the power −0.17, where particles with a classical heat capacity would give −1. The value at 50 K hangs on few modes, and is the least sure.

With the heat capacity C, the mean conductivity gives the diffusivity κ/C, which sets how fast a change of temperature spreads, and the effusivity √(κC), which sets how much heat a surface takes up.

| T (K) | κ (W/(m K)) | C (MJ/(m³ K)) | Diffusivity (mm²/s) | Effusivity (W √s/(m² K)) |
| --- | --- | --- | --- | --- |
| 100 | 1.56 | 1.15 | 1.35 | 1340 |
| 300 | 0.868 | 2.25 | 0.387 | 1400 |
| 600 | 0.773 | 2.70 | 0.286 | 1450 |

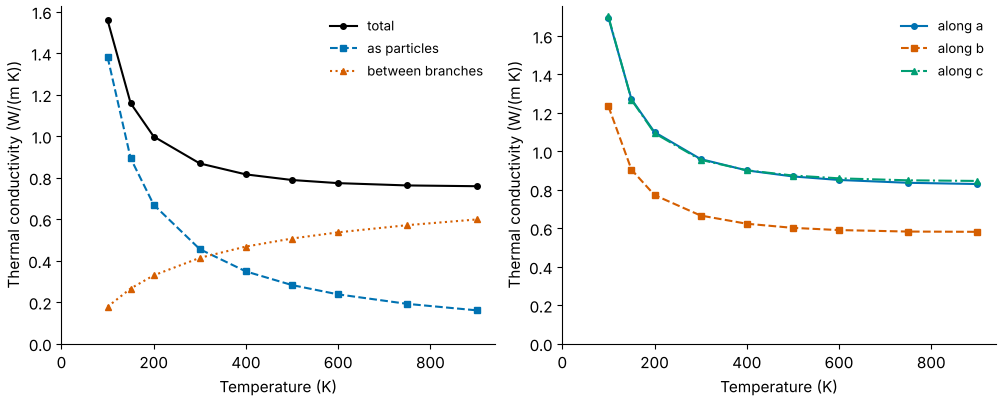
The lattice's thermal conductivity of S1, from the first run (on a mesh, with Lorentzian lines), as the mean over directions with its two parts (left), and in total along the conventional cell's axes (right).

#### Which phonons carry it

| Frequency (THz) | Particle conductivity at 300 K (mW/(m K)) |
| --- | --- |
| 0.00 to 1.42 | 296.2 |
| 1.42 to 2.84 | 64.5 |
| 2.84 to 4.27 | 27.3 |
| 4.27 to 5.69 | 16.2 |
| 5.69 to 7.11 | 8.2 |
| 7.11 to 8.53 | 7.2 |
| 8.53 to 9.96 | 5.4 |
| 9.96 to 11.38 | 4.3 |
| 11.38 to 12.80 | 2.6 |
| 12.80 to 14.22 | 0.6 |
| 14.22 to 15.65 | 1.1 |
| 15.65 to 17.07 | 0.5 |
| 17.07 to 18.49 | 1.4 |
| 18.49 to 19.91 | 11.8 |
| 19.91 to 21.33 | 1.5 |
| 21.33 to 22.76 | 1.3 |
| 22.76 to 24.18 | 2.0 |
| 24.18 to 25.60 | 1.0 |
| 25.60 to 27.02 | 1.2 |
| 27.02 to 28.45 | 0.5 |

| Mean free path up to (nm) | Share of the particle conductivity |
| --- | --- |
| 0.12 | 0.5% |
| 0.24 | 3.0% |
| 0.48 | 10.3% |
| 0.96 | 21.1% |
| 1.9 | 30.9% |
| 3.9 | 40.0% |
| 7.7 | 49.2% |
| 15 | 63.3% |
| 31 | 83.3% |
| 62 | 95.7% |

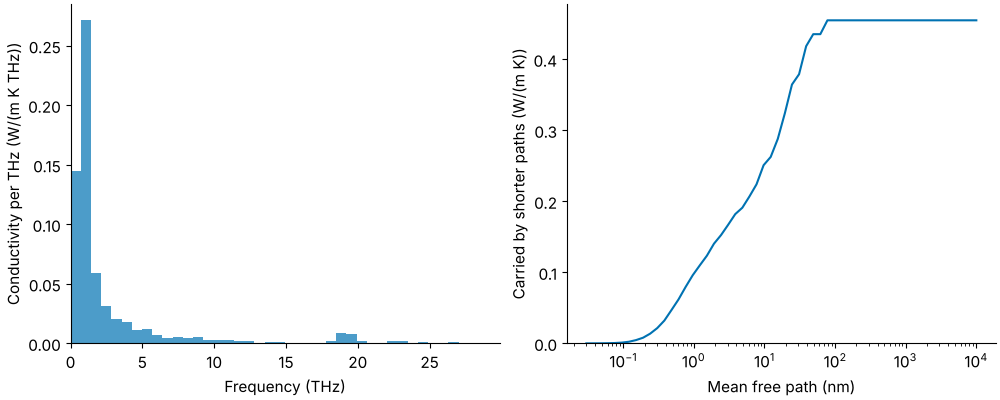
Which phonons of S1 carry the particle part of the conductivity at 300 K, by frequency (left) and accumulated over mean free path (right). Half of it comes from under 1.0 THz, and half from paths shorter than 7.8 nm.

Walls a distance L apart add a rate of about v/L to each mode. This is the mean conductivity with them, taking the terms between branches as unchanged, beside that of an isotopically pure crystal.

| T (K) | Large crystal | L = 10 nm | L = 30 nm | L = 100 nm | L = 1,000 nm | No isotopes |
| --- | --- | --- | --- | --- | --- | --- |
| 100 | 1.56 | 0.629 | 0.872 | 1.16 | 1.49 | 1.57 |
| 300 | 0.868 | 0.677 | 0.755 | 0.818 | 0.862 | 0.871 |
| 600 | 0.773 | 0.704 | 0.738 | 0.760 | 0.772 | 0.775 |

#### Convergence

At 300 K, as means over directions in W/(m K):

| Run | Wave vectors | Range of the constants (Å) | As particles | Between branches | Total |
| --- | --- | --- | --- | --- | --- |
| Main | 75 | 5.26 | 0.455 | 0.413 | 0.868 |
| Coarser mesh | 18 | 5.26 | 0.291 | 0.433 | 0.724 |
| Coarser mesh and shorter range | 18 | 4.32 | 0.294 | 0.435 | 0.729 |

The runs' differences give an error bar on the mean at 300 K. Where the finer mesh gives more, what a mesh misses is taken to go as its spacing.

| Source | Arithmetic | Change (W/(m K)) |
| --- | --- | --- |
| Mesh, carried on to an endless one | (0.868 − 0.724)/(∛(75/18) − 1) | 0.236 |
| Range of the constants | 0.729 − 0.724 | 0.005 |

The root of the sum of their squares is 0.236 W/(m K).

A finite mesh misses the longest sound waves, and relaxation times treat collisions that keep the crystal momentum as if they resisted the flow. Both tend to make the value too low, and leaving out four-phonon scattering and defects makes it too high.

### The polymorph's values

At 300 K the mean is 0.87 ± 0.24 W/(m K). That bar is the mean's alone, and covers the mesh and the range of the third-order constants, but those constants weren't tested against DFT for S1. It doesn't cover the harmonic supercell's size, four-phonon scattering, the shift of frequencies with temperature or defects, which may matter more.

At 300 K S1 conducts 0.960, 0.666 and 0.956 W/(m K) along its conventional axes a, b and c. Half of its particle part comes from mean free paths under 7.8 nm, and grains of 30 nm would bring the mean down to 0.755 W/(m K).

In S1 a coarser mesh changes the value at 300 K by −17%, so it isn't converged to better than that. For Cu in S1 45% of the rms force isn't harmonic at 600 K, so that element's motion is rough from there. No separate long-range electric term is added to the phonons, so the splitting of longitudinal from transverse optical modes is missing at Γ and rough near it. The values are for a perfect crystal, and assume that the phase survives at each temperature.



## Inelastic neutron scattering of polymorph S1

The phonons here are calculated in the learned interatomic potential that was used for the structure search.

A neutron that creates a phonon loses that phonon's energy, so the scattering at each momentum transfer Q maps the spectrum. For one mode of angular frequency ω and eigenvector e, the strength is |Σ b·exp(−Q·U·Q/2)·(Q·e)/√m|²·(n + 1)·ħ/(2ω). Σ runs over the primitive cell's N atoms, b is the natural element's coherent scattering length in pymatgen's table, U the atom's mean square displacement, m its mass and n the mode's occupation. The dynamical matrix is taken at Q with the atoms' positions in its phases, so e already holds the phase factor through which the atoms interfere. S(Q, E) is the sum of the strengths in an energy bin, averaged over the directions of Q, and divided by N and by the bin's width. Modes under 0.1 THz are left out.

### Polymorph S1

The phonons are the learned potential's, from a supercell of 3248 atoms. In each of 40 shells of Q, 0.25 1/Å thick, 100 vectors were drawn at random. The table gives S(Q, E) in thousandths of fm² per meV and atom, averaged over ranges of Q in 1/Å. Empty rows are skipped. Below the optical modes the scattering comes from few of the vectors, and is the least sure. Warming fills the low modes, but its thermal factor also weakens every one-phonon line, so the warm spectrum can lie under the cold one at high energies.

| Energy (meV) | 20 K, Q 0 to 2 | 20 K, Q 2 to 4 | 20 K, Q 4 to 6 | 20 K, Q 6 to 8 | 20 K, Q 8 to 10 | 300 K, Q 2 to 10 |
| --- | --- | --- | --- | --- | --- | --- |
| 0.0 to 2.6 | 2.5 | 15.7 | 21.1 | 37.6 | 97.4 | 212.6 |
| 2.6 to 5.2 | 4.3 | 35.2 | 108.0 | 174.0 | 292.6 | 483.8 |
| 5.2 to 7.8 | 7.3 | 59.5 | 182.9 | 301.0 | 452.9 | 534.8 |
| 7.8 to 10.4 | 7.1 | 52.5 | 153.2 | 257.3 | 377.4 | 338.9 |
| 10.4 to 13.0 | 5.9 | 41.6 | 120.3 | 192.6 | 304.9 | 221.9 |
| 13.0 to 15.6 | 3.6 | 31.3 | 92.3 | 154.1 | 232.0 | 152.1 |
| 15.6 to 18.2 | 4.2 | 31.9 | 85.0 | 149.0 | 213.7 | 125.6 |
| 18.2 to 20.8 | 2.8 | 23.2 | 60.2 | 102.5 | 154.7 | 80.0 |
| 20.8 to 23.4 | 2.1 | 17.2 | 45.3 | 77.2 | 111.2 | 56.8 |
| 23.4 to 26.0 | 1.5 | 12.3 | 30.8 | 55.6 | 78.7 | 36.5 |
| 26.0 to 28.7 | 1.7 | 11.8 | 32.8 | 54.7 | 78.5 | 35.2 |
| 28.7 to 31.3 | 1.0 | 8.5 | 22.0 | 40.2 | 55.2 | 24.3 |
| 31.3 to 33.9 | 1.2 | 8.3 | 21.1 | 38.3 | 55.4 | 22.7 |
| 33.9 to 36.5 | 1.7 | 12.2 | 28.4 | 53.6 | 73.8 | 30.5 |
| 36.5 to 39.1 | 0.9 | 8.1 | 19.2 | 34.7 | 50.8 | 20.0 |
| 39.1 to 41.7 | 0.7 | 5.0 | 12.9 | 26.0 | 35.0 | 12.6 |
| 41.7 to 44.3 | 1.1 | 8.0 | 19.4 | 35.0 | 50.5 | 18.1 |
| 44.3 to 46.9 | 1.0 | 6.1 | 15.7 | 28.5 | 40.1 | 14.2 |
| 46.9 to 49.5 | 1.2 | 7.3 | 19.5 | 31.7 | 48.4 | 16.7 |
| 49.5 to 52.1 | 1.7 | 10.2 | 27.8 | 46.1 | 69.0 | 23.7 |
| 52.1 to 54.7 | 0.2 | 1.4 | 3.9 | 6.9 | 9.2 | 3.3 |
| 54.7 to 57.3 | 0.3 | 1.9 | 5.6 | 9.7 | 13.7 | 4.5 |
| 57.3 to 59.9 | 0.9 | 5.8 | 15.5 | 23.7 | 38.6 | 12.3 |
| 59.9 to 62.5 | 0.6 | 3.4 | 9.3 | 15.7 | 24.7 | 8.1 |
| 62.5 to 65.1 | 0.9 | 4.5 | 11.9 | 19.2 | 29.0 | 10.3 |
| 65.1 to 67.7 | 0.2 | 1.3 | 3.1 | 5.6 | 8.5 | 2.6 |
| 67.7 to 70.3 | 1.2 | 6.3 | 15.4 | 27.3 | 40.9 | 13.1 |
| 70.3 to 72.9 | 0.5 | 2.2 | 5.3 | 9.8 | 13.8 | 4.6 |
| 72.9 to 75.5 | 0.1 | 0.8 | 1.8 | 3.8 | 5.0 | 1.6 |
| 75.5 to 78.1 | 0.3 | 1.9 | 4.6 | 9.0 | 11.5 | 3.7 |
| 78.1 to 80.8 | 0.2 | 1.3 | 3.0 | 5.5 | 7.4 | 2.3 |
| 80.8 to 83.4 | 0.1 | 0.3 | 1.0 | 1.6 | 2.5 | 0.8 |
| 83.4 to 86.0 | 0.0 | 0.0 | 0.1 | 0.1 | 0.1 | 0.0 |
| 88.6 to 91.2 | 0.1 | 1.0 | 2.2 | 4.4 | 6.5 | 2.1 |
| 91.2 to 93.8 | 0.3 | 3.2 | 7.1 | 12.8 | 17.9 | 6.1 |
| 93.8 to 96.4 | 0.4 | 3.6 | 7.8 | 15.2 | 21.4 | 6.9 |
| 96.4 to 99.0 | 0.1 | 1.0 | 2.3 | 5.0 | 6.8 | 2.2 |
| 99.0 to 101.6 | 0.3 | 2.4 | 5.3 | 11.2 | 15.8 | 5.1 |
| 101.6 to 104.2 | 0.8 | 3.7 | 8.3 | 16.7 | 23.1 | 7.2 |
| 104.2 to 106.8 | 0.3 | 1.7 | 3.5 | 7.0 | 9.6 | 3.0 |
| 106.8 to 109.4 | 0.4 | 2.0 | 4.2 | 8.4 | 11.1 | 3.4 |
| 109.4 to 112.0 | 0.8 | 3.9 | 8.2 | 16.2 | 22.7 | 7.0 |
| 112.0 to 114.6 | 0.2 | 0.8 | 1.7 | 3.3 | 4.7 | 1.4 |
| 114.6 to 117.2 | 0.2 | 0.9 | 2.0 | 4.2 | 5.5 | 1.7 |
| 117.2 to 119.8 | 0.1 | 0.6 | 1.3 | 2.7 | 3.7 | 1.1 |

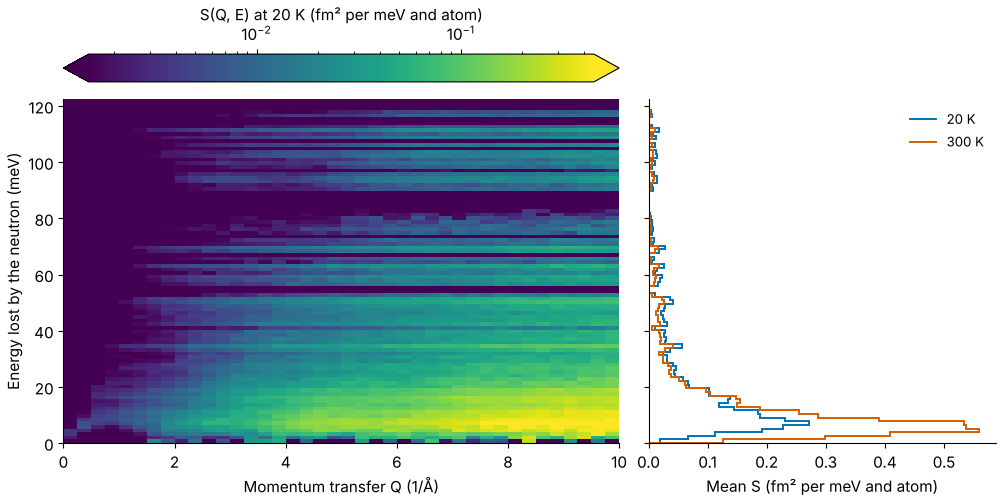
The coherent one-phonon scattering by a powder of S1 at 20 K (left, on a logarithmic scale), and its mean over Q from 2 to 10 1/Å at two temperatures (right). The speckle comes from sampling 100 vectors in each shell of Q.

These are the peaks of the mean spectrum at 20 K. A peak is a bin, 1.30 meV wide, that stands over three combined standard errors above the dip between it and any higher one. The search starts after the first bin that lies wholly above 0.1 THz, and at most the ten highest are listed.

| Energy (meV) | THz | S (fm² per meV and atom) | Standard error of S over ten batches of directions |
| --- | --- | --- | --- |
| 7.2 | 1.73 | 0.2711 | ±0.0025 |
| 16.3 | 3.94 | 0.1373 | ±0.0023 |
| 34.5 | 8.35 | 0.0569 | ±0.0008 |
| 42.3 | 10.24 | 0.0310 | ±0.0004 |
| 50.1 | 12.12 | 0.0409 | ±0.0008 |
| 59.3 | 14.33 | 0.0226 | ±0.0003 |
| 63.2 | 15.27 | 0.0267 | ±0.0004 |
| 69.7 | 16.85 | 0.0271 | ±0.0004 |
| 94.4 | 22.83 | 0.0148 | ±0.0003 |
| 111.4 | 26.93 | 0.0185 | ±0.0003 |

### Limits

As a test, six supercells were drawn from the harmonic phonons' own distribution of displacements, with zero-point motion. This is the rms force that the harmonic constants miss in them, as a share of the whole, at the first of 100, 300 and 600 K where it passes 40%. The test's supercell is smaller than the phonons', and has harmonic constants of its own. A large share need not shift an element's mean frequency much.

| T (K) | All atoms of S1 | O | Mg | Cu | Se |
| --- | --- | --- | --- | --- | --- |
| 600 | 40% | 43% | 40% | 45% | 35% |

The bars cover the sampling alone. Incoherent scattering, absorption, scattering by several phonons and the modes' widths are left out, as is which Q and E an instrument can reach. For Cu in S1 45% of the rms force isn't harmonic at 600 K, so that element's motion is rough from there. No separate long-range electric term is added to the phonons, so the splitting of longitudinal from transverse optical modes is missing at Γ and rough near it.

## Powder patterns and thermal motion of polymorph S1

DFT here is VASP in r²SCAN+rVV10.

The phonons here are calculated in the learned interatomic potential that was used for the structure search.

A powder pattern is how a laboratory would recognise the phase. The lines' places follow from the cell by Bragg's law, λ = 2d sin θ, and their strengths from the structure factor F = Σ f·exp(−2π² g·U·g)·exp(2πi g·r), summed over the atoms. Here g is the reciprocal vector of length 1/d, r an atom's place, U its tensor of mean square displacements, and f its scattering strength. For X-rays f starts at the atomic number and falls with sin θ/λ, and for neutrons it's a fixed length, which doesn't grow with the atomic number. Both come from standard tables for neutral, natural atoms. The wavelength is set to λ = 1.5406 Å (copper Kα₁) throughout.

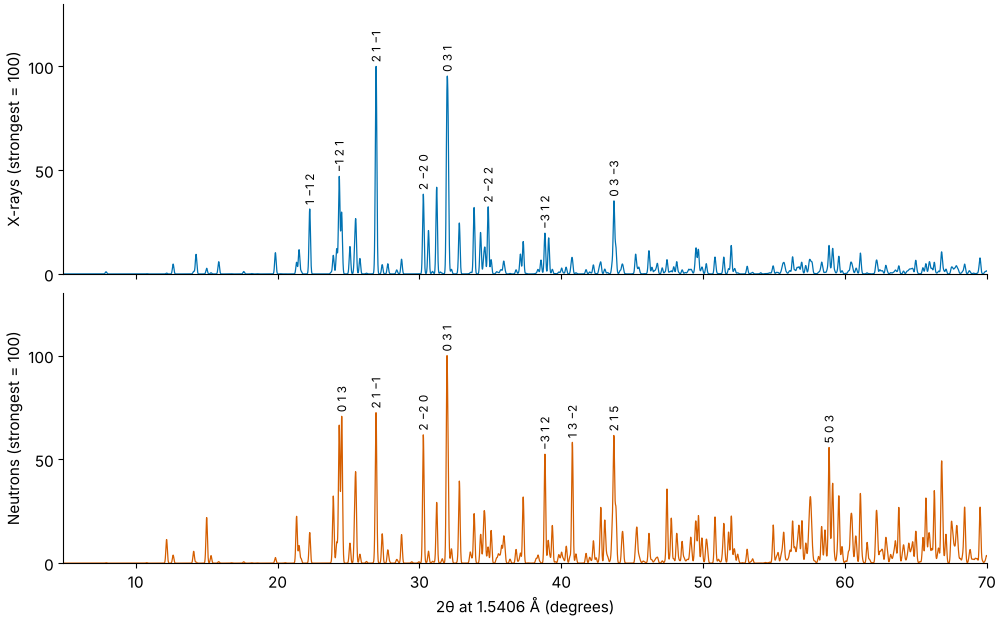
The calculated powder pattern of S1, for X-rays (top) and neutrons (bottom). Lines are given a full width of 0.12°, and some strong peaks are labelled, in the conventional cell of S1, by the reflection that adds the most at their top.

### Polymorph S1

DFT's static cell, in P-1, has a = 8.191, b = 8.370 and c = 11.329 Å, with α = 80.7°, β = 83.7° and γ = 89.7°. The thermal strain comes from the learned potential's phonons in twelve strained cells. To first order it is the elastic compliance times Σ E·γ/V, where E is a mode's energy with its zero-point part, γ its Grüneisen tensor and V the volume. At 300 K that gives 0.75%, 0.73% and 0.53% along a, b and c. The cell then has a = 8.252, b = 8.431 and c = 11.389 Å, with α = 80.7°, β = 83.6° and γ = 90.1°, which is 2.0% larger in volume. The fractional coordinates are left as DFT's.

#### Thermal motion

An atom of mass m has U = Σ E·e·e*/(m·ω²), averaged over the mesh's wave vectors and summed over the branches, where E is a mode's energy with its zero-point part and e the atom's part of its eigenvector. These come from the learned potential's harmonic phonons, on a mesh of 8×8×6. A finite mesh misses a little of the longest waves' motion. At 300 K the distinct sites have the following, in Å², with B = 8π²U for the mean.

| Element and Wyckoff letter | x | y | z | Least U | Middle | Greatest | Mean U | B |
| --- | --- | --- | --- | --- | --- | --- | --- | --- |
| O i | 0.1470 | 0.2921 | 0.2626 | 0.0100 | 0.0155 | 0.0316 | 0.0190 | 1.50 |
| O i | 0.3033 | 0.0390 | 0.4664 | 0.0093 | 0.0118 | 0.0260 | 0.0157 | 1.24 |
| O i | 0.0239 | 0.6787 | 0.2634 | 0.0117 | 0.0158 | 0.0253 | 0.0176 | 1.39 |
| O i | 0.6474 | 0.2531 | 0.4129 | 0.0106 | 0.0152 | 0.0223 | 0.0160 | 1.27 |
| O i | 0.0598 | 0.8524 | 0.5572 | 0.0097 | 0.0115 | 0.0390 | 0.0201 | 1.58 |
| O i | 0.5924 | 0.6861 | 0.4144 | 0.0090 | 0.0128 | 0.0295 | 0.0171 | 1.35 |
| O i | 0.0659 | 0.9922 | 0.2038 | 0.0096 | 0.0123 | 0.0206 | 0.0142 | 1.12 |
| O i | 0.8450 | 0.6297 | 0.5311 | 0.0101 | 0.0160 | 0.0269 | 0.0177 | 1.39 |
| O i | 0.5414 | 0.8517 | 0.7399 | 0.0104 | 0.0239 | 0.0290 | 0.0211 | 1.67 |
| O i | 0.8198 | 0.5308 | 0.9635 | 0.0094 | 0.0130 | 0.0232 | 0.0152 | 1.20 |
| O i | 0.5172 | 0.1982 | 0.7939 | 0.0123 | 0.0182 | 0.0252 | 0.0186 | 1.47 |
| O i | 0.1415 | 0.7227 | 0.8638 | 0.0118 | 0.0141 | 0.0457 | 0.0238 | 1.88 |
| O i | 0.5687 | 0.3610 | 0.0624 | 0.0113 | 0.0118 | 0.0474 | 0.0235 | 1.86 |
| O i | 0.0799 | 0.1700 | 0.9365 | 0.0084 | 0.0152 | 0.0258 | 0.0164 | 1.30 |
| O i | 0.5638 | 0.5031 | 0.7044 | 0.0105 | 0.0117 | 0.0184 | 0.0135 | 1.07 |
| O i | 0.3405 | 0.1491 | 0.0524 | 0.0107 | 0.0153 | 0.0273 | 0.0177 | 1.40 |
| Mg i | 0.1011 | 0.2246 | 0.1036 | 0.0087 | 0.0106 | 0.0144 | 0.0112 | 0.89 |
| Mg i | 0.6010 | 0.7234 | 0.5921 | 0.0099 | 0.0109 | 0.0129 | 0.0112 | 0.89 |
| Cu i | 0.1915 | 0.0022 | 0.3336 | 0.0095 | 0.0179 | 0.0296 | 0.0190 | 1.50 |
| Cu i | 0.8088 | 0.6900 | 0.3384 | 0.0124 | 0.0180 | 0.0195 | 0.0167 | 1.32 |
| Cu i | 0.6790 | 0.5047 | 0.8418 | 0.0100 | 0.0186 | 0.0286 | 0.0191 | 1.51 |
| Cu i | 0.2967 | 0.1904 | 0.8584 | 0.0146 | 0.0186 | 0.0198 | 0.0177 | 1.40 |
| Se i | 0.0913 | 0.8176 | 0.1413 | 0.0097 | 0.0103 | 0.0140 | 0.0113 | 0.89 |
| Se i | 0.7468 | 0.0830 | 0.3982 | 0.0087 | 0.0119 | 0.0129 | 0.0112 | 0.88 |
| Se i | 0.0176 | 0.3527 | 0.3733 | 0.0087 | 0.0111 | 0.0150 | 0.0116 | 0.92 |
| Se i | 0.5818 | 0.3143 | 0.6590 | 0.0094 | 0.0101 | 0.0152 | 0.0116 | 0.91 |
| Se i | 0.2499 | 0.5535 | 0.8919 | 0.0100 | 0.0129 | 0.0154 | 0.0128 | 1.01 |
| Se i | 0.4846 | 0.8601 | 0.8828 | 0.0103 | 0.0105 | 0.0128 | 0.0112 | 0.89 |

| T (K) | Mean U of O | Mean U of Mg | Mean U of Cu | Mean U of Se |
| --- | --- | --- | --- | --- |
| 0 | 0.0043 | 0.0030 | 0.0028 | 0.0018 |
| 100 | 0.0074 | 0.0049 | 0.0065 | 0.0042 |
| 200 | 0.0125 | 0.0079 | 0.0122 | 0.0079 |
| 300 | 0.0180 | 0.0112 | 0.0181 | 0.0116 |
| 400 | 0.0235 | 0.0147 | 0.0240 | 0.0154 |
| 600 | 0.0348 | 0.0217 | 0.0359 | 0.0230 |
| 900 | 0.0518 | 0.0323 | 0.0537 | 0.0344 |

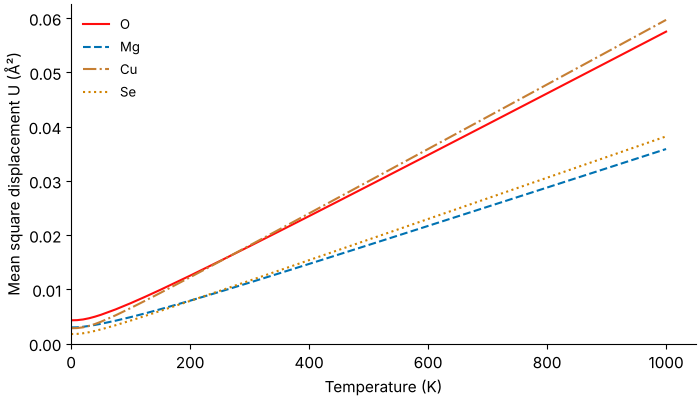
The harmonic mean square displacement along one direction in S1, averaged over directions and over each element's atoms. What remains at 0 K is zero-point motion.

#### The strongest X-ray line, worked through

For 2 1 −1, d = 3.3048 Å, so 2θ = 26.96° and sin θ/λ = 0.1513 per Å. Each element's sum is over its atoms in the calculated cell of 56, and holds their phases and thermal factors.

| Element | f (electrons) | Sum, real part | Imaginary part |
| --- | --- | --- | --- |
| O | 6.45 | −2.655 | 0.000 |
| Mg | 9.47 | −1.853 | 0.000 |
| Cu | 25.31 | 7.352 | 0.000 |
| Se | 29.11 | 7.753 | 0.000 |

Adding f times each sum gives |F| = 377.1 electrons. The line's strength is |F|² times the number of equivalent reflections, 2, times the Lorentz and polarisation factor (1 + cos²2θ)/(sin²θ·cos θ) = 34.0. Neutrons have the same form without the factor 1 + cos²2θ.

#### Lines

From 2θ = 3.1° to 70°, 355 distinct reflections reach 1% of the strongest for X-rays or for neutrons. These are the 150 strongest. Reflections that overlap are listed apart.

| h k l | d (Å) | 2θ (°) | Equivalents | X-ray F (electrons) | X-ray strength (strongest = 100) | Neutron F (fm) | Neutron strength (strongest = 100) |
| --- | --- | --- | --- | --- | --- | --- | --- |
| 0 1 1 | 7.2598 | 12.18 | 2 | 12.0 | 0.5 | 20.9 | 12.7 |
| 1 0 1 | 6.9962 | 12.64 | 2 | 42.2 | 6.0 | 12.7 | 4.3 |
| 1 0 −1 | 6.2804 | 14.09 | 2 | 23.8 | 1.5 | 17.1 | 6.4 |
| 0 1 −1 | 6.2068 | 14.26 | 2 | 67.2 | 11.9 | 5.2 | 0.6 |
| 1 −1 0 | 5.8991 | 15.01 | 2 | 38.1 | 3.4 | 35.7 | 24.5 |
| 0 0 2 | 5.5845 | 15.86 | 2 | 58.6 | 7.3 | 6.1 | 0.6 |
| 1 1 2 | 4.4689 | 19.85 | 2 | 98.3 | 12.9 | 16.4 | 3.0 |
| 0 2 0 | 4.1595 | 21.34 | 2 | 78.3 | 7.0 | 51.1 | 25.2 |
| −1 1 2 | 4.1261 | 21.52 | 2 | 113.9 | 14.6 | 31.4 | 9.4 |
| 1 −1 2 | 3.9885 | 22.27 | 2 | 193.4 | 39.3 | 43.0 | 16.4 |
| 1 2 1 | 3.7159 | 23.93 | 2 | 106.6 | 10.3 | 65.9 | 33.6 |
| 1 1 −2 | 3.6789 | 24.17 | 2 | 129.1 | 14.7 | 37.9 | 10.9 |
| 2 1 1 | 3.6580 | 24.31 | 2 | 97.5 | 8.3 | 38.4 | 11.1 |
| −1 2 1 | 3.6518 | 24.35 | 2 | 245.3 | 52.4 | 93.6 | 65.6 |
| 0 2 2 | 3.6299 | 24.50 | 2 | 162.1 | 22.6 | 65.2 | 31.4 |
| 0 1 3 | 3.6246 | 24.54 | 2 | 141.0 | 17.1 | 84.2 | 52.4 |
| 1 0 3 | 3.5436 | 25.11 | 2 | 138.8 | 15.7 | 36.8 | 9.6 |
| 2 0 2 | 3.4981 | 25.44 | 2 | 126.3 | 12.7 | 56.3 | 21.8 |
| −2 1 1 | 3.4875 | 25.52 | 2 | 191.7 | 29.0 | 77.4 | 41.0 |
| 1 −2 1 | 3.4496 | 25.81 | 2 | 110.3 | 9.4 | 26.2 | 4.6 |
| 1 2 −1 | 3.3093 | 26.92 | 2 | 212.4 | 31.8 | 72.8 | 32.7 |
| 2 1 −1 | 3.3048 | 26.96 | 2 | 377.1 | 100.0 | 93.2 | 53.5 |
| 1 0 −3 | 3.2546 | 27.38 | 2 | 90.8 | 5.6 | 51.3 | 15.7 |
| 0 1 −3 | 3.2096 | 27.77 | 2 | 96.6 | 6.2 | 34.8 | 7.0 |
| 0 2 −2 | 3.1034 | 28.74 | 2 | 120.5 | 8.9 | 52.3 | 14.9 |
| 2 −2 0 | 2.9495 | 30.28 | 2 | 296.8 | 48.3 | 118.2 | 69.1 |
| 1 2 3 | 2.9153 | 30.64 | 2 | 221.7 | 26.3 | 36.5 | 6.4 |
| 2 1 3 | 2.8626 | 31.22 | 2 | 319.7 | 52.5 | 83.7 | 32.7 |
| 0 3 1 | 2.7996 | 31.94 | 2 | 435.4 | 92.7 | 149.5 | 100.0 |
| 0 0 4 | 2.7923 | 32.03 | 2 | 389.0 | 73.6 | 88.6 | 35.0 |
| −1 2 3 | 2.7727 | 32.26 | 2 | 72.4 | 2.5 | 41.4 | 7.5 |
| 1 1 4 | 2.7281 | 32.80 | 2 | 128.3 | 7.6 | 26.7 | 3.0 |
| 3 0 1 | 2.7266 | 32.82 | 2 | 226.1 | 23.6 | 98.1 | 40.9 |
| −2 2 2 | 2.6455 | 33.86 | 2 | 302.5 | 39.5 | 76.3 | 23.4 |
| 3 −1 0 | 2.6121 | 34.30 | 2 | 150.5 | 9.5 | 13.3 | 0.7 |
| 1 3 0 | 2.6110 | 34.32 | 2 | 186.8 | 14.6 | 57.8 | 13.1 |
| 0 3 −1 | 2.5947 | 34.54 | 2 | 146.6 | 8.9 | 73.5 | 20.9 |
| −2 1 3 | 2.5888 | 34.62 | 2 | 53.5 | 1.2 | 47.4 | 8.7 |
| 3 0 −1 | 2.5882 | 34.63 | 2 | 175.1 | 12.6 | 52.3 | 10.5 |
| 2 −2 2 | 2.5723 | 34.85 | 2 | 312.6 | 39.6 | 33.0 | 4.1 |
| −1 1 4 | 2.5576 | 35.06 | 2 | 138.0 | 7.6 | 61.5 | 14.3 |
| −1 3 2 | 2.5064 | 35.80 | 2 | 46.5 | 0.8 | 42.7 | 6.6 |
| 3 1 2 | 2.4968 | 35.94 | 2 | 136.9 | 7.1 | 58.5 | 12.3 |
| 1 −1 4 | 2.4913 | 36.02 | 2 | 77.2 | 2.2 | 43.8 | 6.9 |
| 2 0 4 | 2.4392 | 36.82 | 2 | 83.4 | 2.5 | 45.9 | 7.2 |
| 0 3 3 | 2.4199 | 37.12 | 2 | 178.3 | 11.2 | 37.6 | 4.8 |
| 2 1 −3 | 2.4076 | 37.32 | 2 | 237.3 | 19.6 | 103.0 | 35.6 |
| 3 0 3 | 2.3321 | 38.58 | 2 | 160.6 | 8.4 | 0.7 | 0.0 |
| −3 1 2 | 2.3161 | 38.85 | 2 | 276.5 | 24.4 | 136.8 | 58.4 |
| −2 3 1 | 2.3034 | 39.07 | 2 | 45.3 | 0.6 | 57.1 | 10.1 |
| 3 2 1 | 2.3011 | 39.12 | 2 | 260.7 | 21.3 | 28.0 | 2.4 |
| 1 −3 2 | 2.2867 | 39.37 | 2 | 94.7 | 2.8 | 77.1 | 18.1 |
| 1 1 5 | 2.2330 | 40.36 | 2 | 63.6 | 1.2 | 50.6 | 7.5 |
| 1 3 −2 | 2.2106 | 40.79 | 2 | 163.0 | 7.6 | 150.6 | 64.9 |
| 2 3 3 | 2.1367 | 42.26 | 2 | 138.2 | 5.0 | 61.4 | 10.1 |
| 3 2 3 | 2.1117 | 42.79 | 2 | 162.4 | 6.8 | 105.9 | 29.5 |
| 1 2 5 | 2.0988 | 43.06 | 2 | 103.9 | 2.7 | 91.9 | 22.0 |
| 0 1 −5 | 2.0747 | 43.59 | 2 | 147.2 | 5.3 | 78.0 | 15.5 |
| 2 1 5 | 2.0696 | 43.70 | 2 | 153.9 | 5.8 | 123.8 | 38.8 |
| 0 3 −3 | 2.0689 | 43.72 | 2 | 392.2 | 37.7 | 104.8 | 27.8 |
| 3 1 4 | 2.0635 | 43.84 | 2 | 144.1 | 5.1 | 79.5 | 15.9 |
| −2 2 4 | 2.0630 | 43.85 | 2 | 193.8 | 9.1 | 41.6 | 4.4 |
| 0 4 2 | 2.0614 | 43.88 | 2 | 94.5 | 2.2 | 64.0 | 10.3 |
| −1 3 4 | 2.0440 | 44.28 | 2 | 133.2 | 4.2 | 62.1 | 9.5 |
| −1 4 1 | 2.0403 | 44.36 | 2 | 107.6 | 2.7 | 50.7 | 6.3 |
| −1 2 5 | 2.0029 | 45.24 | 2 | 201.7 | 9.2 | 19.6 | 0.9 |
| 4 1 1 | 2.0020 | 45.26 | 2 | 102.5 | 2.4 | 61.0 | 8.9 |
| 4 0 2 | 1.9985 | 45.34 | 2 | 103.3 | 2.4 | 81.7 | 15.9 |
| 3 −1 4 | 1.9640 | 46.18 | 2 | 247.1 | 13.2 | 80.9 | 15.1 |
| 3 3 2 | 1.9405 | 46.78 | 2 | 166.0 | 5.8 | 32.6 | 2.4 |
| 1 4 −1 | 1.9144 | 47.45 | 2 | 206.3 | 8.7 | 134.8 | 39.9 |
| 4 1 −1 | 1.9029 | 47.76 | 2 | 95.8 | 1.8 | 105.5 | 24.2 |
| −2 1 5 | 1.8887 | 48.14 | 2 | 191.3 | 7.2 | 83.6 | 15.0 |
| −3 3 2 | 1.8748 | 48.52 | 2 | 106.6 | 2.2 | 71.3 | 10.8 |
| 4 −2 0 | 1.8535 | 49.11 | 2 | 98.8 | 1.8 | 70.7 | 10.4 |
| 1 −2 5 | 1.8427 | 49.42 | 2 | 113.0 | 2.4 | 66.6 | 9.1 |
| 2 4 0 | 1.8399 | 49.50 | 2 | 235.3 | 10.2 | 73.4 | 11.0 |
| 2 2 −4 | 1.8395 | 49.51 | 2 | 150.7 | 4.2 | 55.8 | 6.4 |
| 3 0 5 | 1.8338 | 49.68 | 2 | 252.5 | 11.7 | 109.6 | 24.4 |
| −2 4 2 | 1.8259 | 49.91 | 2 | 116.1 | 2.4 | 73.4 | 10.9 |
| 0 2 6 | 1.8123 | 50.31 | 2 | 3.4 | 0.0 | 57.1 | 6.5 |
| 3 2 −3 | 1.7947 | 50.83 | 2 | 236.5 | 9.7 | 107.0 | 22.4 |
| 2 1 −5 | 1.7744 | 51.46 | 2 | 240.5 | 9.8 | 96.1 | 17.7 |
| 1 2 −5 | 1.7637 | 51.79 | 2 | 130.3 | 2.8 | 92.1 | 16.1 |
| 1 −1 6 | 1.7582 | 51.97 | 2 | 193.2 | 6.2 | 36.2 | 2.5 |
| 3 2 5 | 1.7574 | 51.99 | 2 | 263.2 | 11.5 | 107.6 | 21.8 |
| 2 2 6 | 1.7231 | 53.11 | 2 | 152.0 | 3.6 | 55.6 | 5.6 |
| −2 3 5 | 1.6698 | 54.94 | 2 | 173.6 | 4.4 | 107.8 | 20.0 |
| 5 0 1 | 1.6493 | 55.68 | 2 | 168.1 | 4.0 | 89.2 | 13.4 |
| −1 5 2 | 1.6325 | 56.31 | 2 | 270.3 | 10.1 | 113.2 | 21.2 |
| −3 4 2 | 1.6289 | 56.45 | 2 | 113.7 | 1.8 | 59.4 | 5.8 |
| 1 5 0 | 1.6242 | 56.62 | 2 | 152.0 | 3.1 | 61.6 | 6.2 |
| 3 4 3 | 1.6217 | 56.72 | 2 | 110.9 | 1.7 | 75.8 | 9.4 |
| 0 5 3 | 1.6201 | 56.78 | 2 | 132.0 | 2.4 | 85.1 | 11.9 |
| 5 −1 0 | 1.6150 | 56.97 | 2 | 168.8 | 3.8 | 110.1 | 19.7 |
| 0 5 −1 | 1.6081 | 57.24 | 2 | 136.9 | 2.5 | 69.2 | 7.7 |
| 5 1 2 | 1.6018 | 57.49 | 2 | 202.0 | 5.4 | 96.8 | 15.1 |
| 1 0 7 | 1.6004 | 57.54 | 2 | 162.8 | 3.5 | 84.0 | 11.3 |
| −2 2 6 | 1.5989 | 57.60 | 2 | 169.4 | 3.8 | 114.5 | 21.0 |
| 5 0 −1 | 1.5968 | 57.69 | 2 | 208.0 | 5.6 | 68.7 | 7.5 |
| 1 2 7 | 1.5801 | 58.35 | 2 | 216.3 | 6.0 | 103.4 | 16.8 |
| 4 3 −1 | 1.5743 | 58.59 | 2 | 45.7 | 0.3 | 98.7 | 15.2 |
| 5 0 3 | 1.5673 | 58.88 | 2 | 368.3 | 16.9 | 199.3 | 61.5 |
| 2 1 7 | 1.5636 | 59.03 | 2 | 146.0 | 2.6 | 79.2 | 9.7 |
| −2 5 1 | 1.5611 | 59.13 | 2 | 251.3 | 7.8 | 122.4 | 23.0 |
| −3 4 3 | 1.5610 | 59.14 | 2 | 243.1 | 7.3 | 110.2 | 18.7 |
| 0 4 −4 | 1.5517 | 59.53 | 2 | 111.0 | 1.5 | 65.3 | 6.5 |
| 2 −2 6 | 1.5506 | 59.57 | 2 | 281.2 | 9.6 | 142.7 | 30.9 |
| 4 −1 5 | 1.5454 | 59.80 | 2 | 123.8 | 1.8 | 73.4 | 8.1 |
| 5 −2 1 | 1.5312 | 60.40 | 2 | 220.8 | 5.7 | 114.1 | 19.4 |
| 1 5 4 | 1.5292 | 60.49 | 2 | 194.1 | 4.4 | 114.1 | 19.4 |
| −4 2 4 | 1.5236 | 60.74 | 2 | 95.5 | 1.1 | 86.1 | 11.0 |
| 0 1 −7 | 1.5220 | 60.81 | 2 | 118.2 | 1.6 | 68.8 | 7.0 |
| 4 −3 3 | 1.5162 | 61.07 | 2 | 153.2 | 2.7 | 74.2 | 8.1 |
| 1 −5 2 | 1.5158 | 61.09 | 2 | 213.9 | 5.3 | 122.8 | 22.1 |
| 2 −5 1 | 1.5155 | 61.10 | 2 | 200.8 | 4.6 | 68.2 | 6.8 |
| −1 5 4 | 1.5051 | 61.57 | 2 | 38.4 | 0.2 | 75.4 | 8.2 |
| 0 3 7 | 1.4915 | 62.19 | 2 | 153.6 | 2.6 | 86.9 | 10.8 |
| 3 3 6 | 1.4896 | 62.28 | 2 | 209.4 | 4.8 | 93.0 | 12.3 |
| 5 1 −2 | 1.4859 | 62.45 | 2 | 148.3 | 2.4 | 63.2 | 5.7 |
| 2 −1 7 | 1.4816 | 62.65 | 2 | 123.1 | 1.6 | 64.5 | 5.9 |
| −3 1 6 | 1.4768 | 62.88 | 2 | 215.2 | 5.0 | 95.3 | 12.7 |
| 4 −4 0 | 1.4748 | 62.98 | 2 | 107.8 | 1.2 | 64.1 | 5.8 |
| 3 2 −5 | 1.4626 | 63.56 | 2 | 132.3 | 1.8 | 84.3 | 9.8 |
| 2 3 −5 | 1.4579 | 63.79 | 2 | 129.4 | 1.7 | 97.0 | 12.9 |
| 2 4 6 | 1.4577 | 63.80 | 2 | 173.9 | 3.2 | 111.6 | 17.1 |
| 3 0 7 | 1.4510 | 64.13 | 2 | 126.0 | 1.6 | 69.3 | 6.5 |
| 1 −3 6 | 1.4436 | 64.50 | 2 | 108.3 | 1.2 | 76.5 | 7.9 |
| −4 4 2 | 1.4380 | 64.78 | 2 | 172.1 | 3.0 | 88.6 | 10.5 |
| 3 5 2 | 1.4340 | 64.98 | 2 | 233.0 | 5.4 | 77.2 | 8.0 |
| 5 −3 0 | 1.4241 | 65.49 | 2 | 179.4 | 3.2 | 71.7 | 6.8 |
| −2 2 7 | 1.4238 | 65.51 | 2 | 76.0 | 0.6 | 73.2 | 7.1 |
| 1 −2 7 | 1.4200 | 65.70 | 2 | 125.3 | 1.5 | 95.4 | 12.0 |
| 4 2 −4 | 1.4198 | 65.72 | 2 | 189.0 | 3.5 | 124.8 | 20.5 |
| −3 5 2 | 1.4168 | 65.87 | 2 | 111.5 | 1.2 | 75.0 | 7.4 |
| 2 4 −4 | 1.4153 | 65.95 | 2 | 233.4 | 5.3 | 83.8 | 9.2 |
| 1 −4 5 | 1.4119 | 66.13 | 2 | 173.9 | 2.9 | 71.1 | 6.6 |
| 3 1 −6 | 1.4087 | 66.30 | 2 | 238.8 | 5.5 | 165.4 | 35.6 |
| 5 0 5 | 1.3992 | 66.80 | 2 | 78.2 | 0.6 | 70.3 | 6.4 |
| 5 3 0 | 1.3992 | 66.81 | 2 | 329.6 | 10.3 | 169.4 | 36.9 |
| 4 4 4 | 1.3981 | 66.87 | 2 | 170.2 | 2.7 | 112.6 | 16.3 |
| 2 5 5 | 1.3933 | 67.13 | 2 | 167.7 | 2.6 | 96.9 | 12.0 |
| 0 6 0 | 1.3865 | 67.50 | 2 | 173.9 | 2.8 | 116.6 | 17.3 |
| 5 −3 2 | 1.3847 | 67.60 | 2 | 163.0 | 2.4 | 93.3 | 11.0 |
| 1 6 1 | 1.3825 | 67.72 | 2 | 175.2 | 2.8 | 73.6 | 6.8 |
| 2 −5 3 | 1.3806 | 67.83 | 2 | 189.9 | 3.3 | 78.3 | 7.7 |
| −3 4 5 | 1.3795 | 67.89 | 2 | 164.3 | 2.5 | 107.2 | 14.5 |
| 3 5 4 | 1.3700 | 68.43 | 2 | 179.7 | 2.9 | 124.4 | 19.3 |
| −1 1 8 | 1.3691 | 68.48 | 2 | 142.5 | 1.8 | 76.6 | 7.3 |
| 5 3 4 | 1.3510 | 69.52 | 2 | 312.9 | 8.5 | 152.9 | 28.5 |

### Limits

As a test, six supercells were drawn from the harmonic phonons' own distribution of displacements, with zero-point motion. This is the rms force that the harmonic constants miss in them, as a share of the whole, at the first of 100, 300 and 600 K where it passes 40%. The test's supercell is smaller than the phonons', and has harmonic constants of its own. A large share need not shift an element's mean frequency much.

| T (K) | All atoms of S1 | O | Mg | Cu | Se |
| --- | --- | --- | --- | --- | --- |
| 600 | 40% | 43% | 40% | 45% | 35% |

Texture, absorption, anomalous scattering and diffuse scattering are left out. For Cu in S1 45% of the rms force isn't harmonic at 600 K, so that element's motion is rough from there. No separate long-range electric term is added to the phonons, so the splitting of longitudinal from transverse optical modes is missing at Γ and rough near it.

## Local structure and the atoms' vibrations of polymorph S1

The phonons here are calculated in the learned interatomic potential that was used for the structure search.

Total scattering and X-ray absorption fine structure see distances between atoms, blurred by vibration. Neighbours tend to move together, so the blur is less than their separate motions would give. For two atoms joined by the unit vector d, the mean square relative displacement is σ² = d·U₁·d + d·U₂·d − 2⟨(d·u₁)(d·u₂)⟩, where U is an atom's own mean square displacement and the last term is summed over all the phonons with their phases.

### Polymorph S1

The phonons are the learned potential's, from a supercell of 3248 atoms and a mesh of 8×8×6 wave vectors. Distances are those of its static structure, with no thermal expansion.

#### Near contacts

Each row is a set of contacts that symmetry makes equal, in the first shell of its two elements. Two elements are listed if their shortest distance is within 1.25 times the larger of their nearest-neighbour distances. A shell ends at the widest gap in their distances that begins within 1.35 times the shortest. σ² is in Å². The last column is the share of the two atoms' separate motion at 300 K that their moving together removes.

| Pair | Length (Å) | In the primitive cell | σ² at 20 K | σ² at 100 K | σ² at 200 K | σ² at 300 K | σ² at 450 K | σ² at 600 K | Correlation |
| --- | --- | --- | --- | --- | --- | --- | --- | --- | --- |
| Mg–O | 2.031 | 2 | 0.0038 | 0.0040 | 0.0047 | 0.0058 | 0.0077 | 0.0098 | 71% |
| Mg–O | 2.044 | 2 | 0.0040 | 0.0042 | 0.0051 | 0.0063 | 0.0084 | 0.0107 | 76% |
| Mg–O | 2.050 | 2 | 0.0038 | 0.0040 | 0.0047 | 0.0057 | 0.0075 | 0.0095 | 69% |
| Mg–O | 2.053 | 2 | 0.0042 | 0.0044 | 0.0053 | 0.0066 | 0.0088 | 0.0113 | 71% |
| Mg–O | 2.077 | 2 | 0.0043 | 0.0046 | 0.0056 | 0.0070 | 0.0094 | 0.0120 | 68% |
| Mg–O | 2.095 | 2 | 0.0046 | 0.0050 | 0.0063 | 0.0082 | 0.0112 | 0.0145 | 72% |
| Mg–O | 2.107 | 2 | 0.0045 | 0.0049 | 0.0061 | 0.0077 | 0.0106 | 0.0136 | 63% |
| Mg–O | 2.113 | 2 | 0.0048 | 0.0051 | 0.0064 | 0.0082 | 0.0112 | 0.0145 | 65% |
| Mg–O | 2.121 | 2 | 0.0045 | 0.0050 | 0.0064 | 0.0083 | 0.0115 | 0.0148 | 60% |
| Mg–O | 2.129 | 2 | 0.0049 | 0.0057 | 0.0079 | 0.0106 | 0.0150 | 0.0195 | 58% |
| Mg–O | 2.167 | 2 | 0.0053 | 0.0059 | 0.0078 | 0.0103 | 0.0144 | 0.0186 | 55% |
| Mg–O | 2.198 | 2 | 0.0063 | 0.0073 | 0.0103 | 0.0140 | 0.0199 | 0.0260 | 55% |
| Cu–O | 1.876 | 2 | 0.0026 | 0.0027 | 0.0029 | 0.0034 | 0.0044 | 0.0055 | 90% |
| Cu–O | 1.892 | 2 | 0.0027 | 0.0028 | 0.0031 | 0.0037 | 0.0047 | 0.0059 | 87% |
| Cu–O | 1.903 | 2 | 0.0027 | 0.0028 | 0.0032 | 0.0038 | 0.0050 | 0.0062 | 85% |
| Cu–O | 1.903 | 2 | 0.0027 | 0.0028 | 0.0032 | 0.0038 | 0.0049 | 0.0062 | 88% |
| Cu–O | 1.928 | 2 | 0.0029 | 0.0030 | 0.0034 | 0.0042 | 0.0055 | 0.0069 | 79% |
| Cu–O | 1.934 | 2 | 0.0029 | 0.0031 | 0.0036 | 0.0044 | 0.0058 | 0.0074 | 80% |
| Cu–O | 1.945 | 2 | 0.0030 | 0.0031 | 0.0037 | 0.0045 | 0.0059 | 0.0075 | 79% |
| Cu–O | 1.968 | 2 | 0.0033 | 0.0036 | 0.0044 | 0.0056 | 0.0076 | 0.0097 | 76% |
| Se–O | 1.634 | 2 | 0.0014 | 0.0014 | 0.0014 | 0.0015 | 0.0016 | 0.0018 | 93% |
| Se–O | 1.645 | 2 | 0.0015 | 0.0015 | 0.0015 | 0.0015 | 0.0017 | 0.0019 | 94% |
| Se–O | 1.649 | 2 | 0.0015 | 0.0015 | 0.0015 | 0.0015 | 0.0017 | 0.0020 | 93% |
| Se–O | 1.655 | 2 | 0.0015 | 0.0015 | 0.0015 | 0.0016 | 0.0018 | 0.0020 | 93% |
| Se–O | 1.656 | 2 | 0.0015 | 0.0015 | 0.0015 | 0.0016 | 0.0018 | 0.0020 | 95% |
| Se–O | 1.664 | 2 | 0.0015 | 0.0015 | 0.0016 | 0.0017 | 0.0019 | 0.0022 | 94% |
| Se–O | 1.681 | 2 | 0.0016 | 0.0016 | 0.0016 | 0.0017 | 0.0019 | 0.0022 | 93% |
| Se–O | 1.684 | 2 | 0.0016 | 0.0016 | 0.0016 | 0.0017 | 0.0020 | 0.0023 | 94% |
| Se–O | 1.685 | 2 | 0.0016 | 0.0016 | 0.0016 | 0.0017 | 0.0020 | 0.0023 | 91% |
| Se–O | 1.687 | 2 | 0.0016 | 0.0016 | 0.0017 | 0.0017 | 0.0020 | 0.0023 | 92% |
| Se–O | 1.706 | 2 | 0.0017 | 0.0017 | 0.0017 | 0.0018 | 0.0021 | 0.0024 | 93% |
| Se–O | 1.707 | 2 | 0.0017 | 0.0017 | 0.0017 | 0.0018 | 0.0021 | 0.0024 | 91% |
| Se–O | 1.708 | 2 | 0.0017 | 0.0017 | 0.0017 | 0.0018 | 0.0021 | 0.0024 | 92% |
| Se–O | 1.716 | 2 | 0.0017 | 0.0017 | 0.0018 | 0.0019 | 0.0021 | 0.0025 | 93% |
| Se–O | 1.783 | 2 | 0.0021 | 0.0021 | 0.0022 | 0.0025 | 0.0031 | 0.0037 | 91% |
| Se–O | 1.796 | 2 | 0.0021 | 0.0022 | 0.0023 | 0.0026 | 0.0031 | 0.0038 | 90% |
| Se–O | 1.831 | 2 | 0.0023 | 0.0023 | 0.0025 | 0.0029 | 0.0037 | 0.0045 | 87% |
| Se–O | 1.860 | 2 | 0.0025 | 0.0025 | 0.0028 | 0.0032 | 0.0041 | 0.0051 | 87% |

Where a shell is narrow, a measurement sees its thermal σ² and the static variance of its lengths added together. By kind, and split at any gap of over 0.2 Å, these are:

| Pair | Contacts in the primitive cell | Mean length (Å) | Static variance (Å²) | Thermal σ² at 20 K (Å²) | At 300 K | Range of lengths (Å) | Range of σ² at 300 K |
| --- | --- | --- | --- | --- | --- | --- | --- |
| Mg–O | 24 | 2.099 | 0.0024 | 0.0046 | 0.0082 | 2.031 to 2.198 | 0.0057 to 0.0140 |
| Cu–O | 16 | 1.919 | 0.0008 | 0.0029 | 0.0042 | 1.876 to 1.968 | 0.0034 to 0.0056 |
| Se–O | 36 | 1.708 | 0.0041 | 0.0017 | 0.0019 | 1.634 to 1.860 | 0.0015 to 0.0032 |

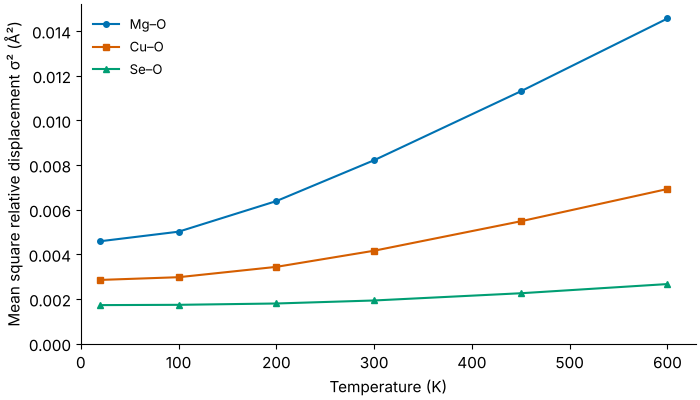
The mean σ² of each kind of near contact in S1. A stiff bond has a small value that rises slowly.

#### Pair distribution

Every pair within 13.5 Å adds a Gaussian of variance σ² at its distance. With ρᵢⱼ(r) the pairs of two elements per Å and per atom, each counted from both of its atoms, ρ the atoms per Å³ and w an element's weight, G(r) = Σ wᵢ·wⱼ·ρᵢⱼ(r)/(⟨w⟩²·r) − 4πr·ρ. Here ρ = 1/14.089. For X-rays w is taken as the atomic number, and for neutrons it is the natural element's scattering length in pymatgen's table. At 300 K, in 1/Å²:

| r (Å) | X-rays | neutrons |
| --- | --- | --- |
| 1.20 | −1.07 | −1.07 |
| 1.30 | −1.16 | −1.16 |
| 1.40 | −1.25 | −1.25 |
| 1.50 | −1.34 | −1.34 |
| 1.60 | 0.02 | 0.22 |
| 1.70 | 2.66 | 3.25 |
| 1.80 | −0.09 | 0.18 |
| 1.90 | 0.13 | 0.68 |
| 2.00 | −0.72 | −0.06 |
| 2.10 | −1.20 | −0.53 |
| 2.20 | −1.51 | −1.13 |
| 2.30 | −1.68 | −1.50 |
| 2.40 | −1.72 | −1.51 |
| 2.50 | −1.49 | −0.72 |
| 2.60 | −1.13 | 0.42 |
| 2.70 | −1.37 | −0.27 |
| 2.80 | −1.66 | −1.05 |
| 2.90 | −1.31 | −0.87 |
| 3.00 | 0.18 | −0.13 |
| 3.10 | 2.77 | 1.05 |
| 3.20 | 2.25 | 1.03 |
| 3.30 | 1.55 | 0.91 |
| 3.40 | 1.63 | 0.93 |
| 3.50 | 0.98 | 0.48 |
| 3.60 | 0.20 | −0.04 |
| 3.70 | −0.18 | −0.24 |
| 3.80 | −0.26 | −0.28 |
| 3.90 | −0.10 | −0.36 |
| 4.00 | −0.02 | −0.41 |
| 4.10 | 0.04 | −0.28 |
| 4.20 | 0.62 | 0.17 |
| 4.30 | 1.20 | 0.55 |
| 4.40 | 0.84 | 0.41 |
| 4.50 | 0.13 | 0.24 |
| 4.60 | −0.13 | 0.38 |
| 4.70 | −0.12 | 0.55 |
| 4.80 | −0.18 | 0.59 |
| 4.90 | −0.34 | 0.41 |
| 5.00 | −0.55 | 0.01 |
| 5.10 | −0.63 | −0.27 |
| 5.20 | −0.71 | −0.35 |
| 5.30 | −0.84 | −0.36 |
| 5.40 | −0.66 | −0.27 |
| 5.50 | −0.10 | −0.10 |
| 5.60 | 0.54 | 0.04 |
| 5.70 | 0.50 | −0.03 |
| 5.80 | −0.14 | −0.29 |
| 5.90 | −0.38 | −0.44 |
| 6.00 | −0.31 | −0.46 |
| 6.10 | −0.11 | −0.31 |
| 6.20 | 0.12 | −0.12 |
| 6.30 | 0.20 | −0.05 |
| 6.40 | 0.19 | −0.06 |
| 6.50 | 0.26 | 0.03 |
| 6.60 | 0.49 | 0.23 |
| 6.70 | 0.75 | 0.38 |
| 6.80 | 0.70 | 0.28 |
| 6.90 | 0.30 | −0.02 |
| 7.00 | −0.19 | −0.29 |
| 7.10 | −0.51 | −0.32 |
| 7.20 | −0.51 | −0.11 |
| 7.30 | −0.24 | 0.15 |
| 7.40 | −0.06 | 0.20 |
| 7.50 | −0.23 | −0.03 |
| 7.60 | −0.65 | −0.40 |
| 7.70 | −1.03 | −0.65 |
| 7.80 | −1.14 | −0.61 |
| 7.90 | −0.88 | −0.27 |
| 8.00 | −0.31 | 0.22 |

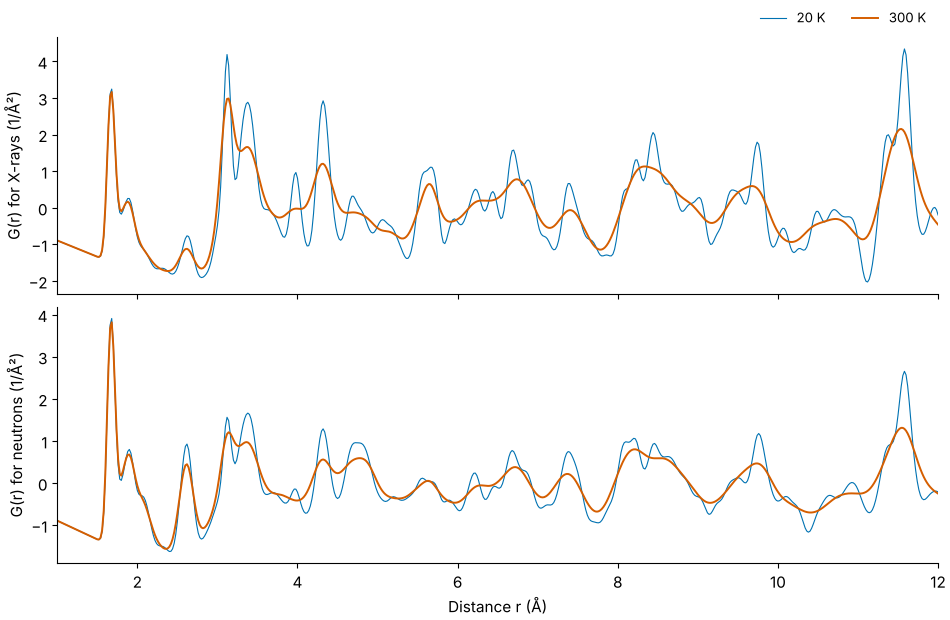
The reduced pair distribution function of S1 at 20 and 300 K, weighted for X-rays and for neutrons. The peaks' widths come from harmonic vibration alone, with no instrument's blur.

#### Kinetic energies and isotopes

An atom's kinetic energy K is half of its share of every mode's energy, and its mean force constant is its mass times its mean square angular frequency. K exceeds the classical 3kT/2 by an amount that, when hot, goes as the force constant over the mass, so among one element's sites the stiffest draws the heavy isotopes most. Modes too soft to count elsewhere are given their classical energy here. For a nominal isotope one unit heavier than the element's mean mass m, whether or not it has one, ln β = (K/kT − 3/2)/(m + 1), to first order in the mass. For the first site below at 300 K that is (56.396/25.852 − 1.5)/(16.00 + 1) = 40.09×10⁻³. Between two phases at equilibrium the difference of their 1000 ln β is the vibrational part of the fractionation, per thousand. In the heaviest elements the nucleus's size matters more.

| Element | Atoms | Nearest neighbour (Å) | K at 20 K (meV) | K at 300 K | K at 600 K | Force constant (N/m) | 1000 ln β at 300 K | At 600 K |
| --- | --- | --- | --- | --- | --- | --- | --- | --- |
| O | 2 | 1.664 | 41.599 | 56.396 | 87.607 | 269 | 40.09 | 11.44 |
| O | 2 | 1.685 | 43.001 | 56.525 | 87.520 | 265 | 40.38 | 11.34 |
| O | 2 | 1.681 | 41.554 | 55.793 | 87.099 | 254 | 38.72 | 10.86 |
| O | 2 | 1.645 | 42.447 | 56.962 | 87.977 | 280 | 41.38 | 11.86 |
| O | 2 | 1.796 | 39.952 | 54.148 | 85.961 | 221 | 34.98 | 9.56 |
| O | 2 | 1.707 | 43.526 | 56.632 | 87.501 | 263 | 40.63 | 11.32 |
| O | 2 | 1.706 | 43.676 | 56.508 | 87.408 | 261 | 40.35 | 11.21 |
| O | 2 | 1.649 | 40.719 | 55.854 | 87.318 | 262 | 38.86 | 11.11 |
| O | 2 | 1.634 | 39.892 | 56.313 | 87.777 | 277 | 39.90 | 11.63 |
| O | 2 | 1.687 | 42.210 | 55.899 | 87.132 | 254 | 38.96 | 10.89 |
| O | 2 | 1.684 | 41.623 | 55.822 | 87.113 | 254 | 38.78 | 10.87 |
| O | 2 | 1.656 | 39.847 | 55.666 | 87.218 | 259 | 38.43 | 10.99 |
| O | 2 | 1.783 | 38.920 | 53.610 | 85.651 | 212 | 33.75 | 9.21 |
| O | 2 | 1.708 | 44.108 | 56.978 | 87.706 | 269 | 41.41 | 11.55 |
| O | 2 | 1.716 | 43.309 | 56.145 | 87.162 | 254 | 39.52 | 10.93 |
| O | 2 | 1.655 | 40.781 | 55.836 | 87.306 | 262 | 38.82 | 11.09 |
| Mg | 2 | 2.031 | 28.729 | 46.268 | 81.452 | 152 | 11.45 | 2.98 |
| Mg | 2 | 2.053 | 26.469 | 45.138 | 80.846 | 128 | 9.72 | 2.51 |
| Cu | 2 | 1.928 | 12.690 | 40.952 | 78.684 | 115 | 1.30 | 0.34 |
| Cu | 2 | 1.892 | 14.150 | 41.443 | 78.947 | 142 | 1.60 | 0.42 |
| Cu | 2 | 1.934 | 12.444 | 40.845 | 78.627 | 109 | 1.24 | 0.32 |
| Cu | 2 | 1.876 | 14.114 | 41.506 | 78.984 | 146 | 1.63 | 0.43 |
| Se | 2 | 1.681 | 24.504 | 46.781 | 81.986 | 578 | 3.87 | 1.07 |
| Se | 2 | 1.645 | 23.816 | 46.562 | 81.892 | 568 | 3.77 | 1.05 |
| Se | 2 | 1.649 | 23.574 | 46.522 | 81.886 | 568 | 3.75 | 1.05 |
| Se | 2 | 1.684 | 24.426 | 46.690 | 81.926 | 570 | 3.83 | 1.06 |
| Se | 2 | 1.656 | 23.466 | 46.518 | 81.859 | 563 | 3.74 | 1.04 |
| Se | 2 | 1.634 | 23.684 | 46.663 | 82.006 | 587 | 3.81 | 1.08 |

### Limits

As a test, six supercells were drawn from the harmonic phonons' own distribution of displacements, with zero-point motion. This is the rms force that the harmonic constants miss in them, as a share of the whole, at the first of 100, 300 and 600 K where it passes 40%. The test's supercell is smaller than the phonons', and has harmonic constants of its own. A large share need not shift an element's mean frequency much.

| T (K) | All atoms of S1 | O | Mg | Cu | Se |
| --- | --- | --- | --- | --- | --- |
| 600 | 40% | 43% | 40% | 45% | 35% |

The motion is harmonic, so the peaks are symmetric. These values have no error bar of their own. For Cu in S1 45% of the rms force isn't harmonic at 600 K, so that element's motion is rough from there. No separate long-range electric term is added to the phonons, so the splitting of longitudinal from transverse optical modes is missing at Γ and rough near it.

## Optical properties of MgCu2Se3O8 in polymorph S1

It is one ordered structure, in space group P-1.

#### Set-up

The cell has 56 atoms, and these vectors in Å, which fix the axes x, y and z and all fractional coordinates: a₁ = (8.1896, 0.1551, 0.0031); a₂ = (-0.1190, 8.3694, 0.0412); a₃ = (-1.2048, -1.9066, 11.1027). The ground state is that of r²SCAN+rVV10 in VASP, at 600 eV on a 2×2×2 mesh, with 360 valence electrons.

```
       N       E                     dE             d eps       ncg     rms          rms(c)
DAV:   1    -0.515447777743E+03   -0.51545E+03   -0.10326E+01  4600   0.235E+01    0.961E+00
DAV:   2    -0.515269337711E+03    0.17844E+00   -0.77473E+00  4264   0.280E+01    0.757E+00
DAV:   3    -0.514912628055E+03    0.35671E+00   -0.17740E+00  4408   0.114E+01    0.161E+00
DAV:   4    -0.514945204053E+03   -0.32576E-01   -0.45119E-01  6064   0.392E+00    0.155E+00
DAV:   5    -0.514950419836E+03   -0.52158E-02   -0.85618E-02  5328   0.131E+00    0.713E-01
DAV:   6    -0.514950074382E+03    0.34545E-03   -0.18253E-02  5296   0.801E-01    0.255E-01
DAV:   7    -0.514950555778E+03   -0.48140E-03   -0.57900E-03  5808   0.415E-01    0.127E-01
DAV:   8    -0.514950585952E+03   -0.30174E-04   -0.14948E-03  4400   0.290E-01    0.646E-02
DAV:   9    -0.514950661531E+03   -0.75579E-04   -0.76602E-04  5072   0.105E-01    0.269E-02
DAV:  10    -0.514950672811E+03   -0.11280E-04   -0.59732E-05  2968   0.543E-02
   1 F= -.51495067E+03 E0= -.51495067E+03  d E =-.228423E-17
```

Its density was then held while many empty bands were found on other meshes. ε₂ is the sum of the squared dipoles of all the vertical transitions at each energy, integrated by tetrahedra, and ε₁ follows from it by the Kramers–Kronig relation. This treats electrons and holes as independent, so it has no excitons, no local fields and no transitions that need a phonon. These are the optical run's main settings.

```
ENCUT = 600
NBANDS = 398
ISMEAR = -5
SIGMA = 0.03
METAGGA = R2SCAN
LUSE_VDW = True
BPARAM = 11.95
CPARAM = 0.0093
ICHARG = 11
LOPTICS = True
OMEGAMAX = 120
NEDOS = 12001
CSHIFT = 1e-06
```

#### Convergence

On the 2×2×2 mesh VASP's real part begins with the static tensor:

```
  frequency dependent      REAL DIELECTRIC FUNCTION (independent particle, no local field effects) density-density
     E(ev)        X           Y           Z          XY          YZ          ZX
    0.000000    4.380591    4.437009    4.749693    0.110098    0.210044   -0.218545
```

On the 3×3×2 mesh VASP's real part begins with the static tensor:

```
  frequency dependent      REAL DIELECTRIC FUNCTION (independent particle, no local field effects) density-density
     E(ev)        X           Y           Z          XY          YZ          ZX
    0.000000    4.382278    4.438439    4.754212    0.112158    0.208784   -0.217105
```

| Mesh | Distinct points | Bands | Complete to (eV) | Least direct gap (eV) | ε₁(0) along x | Along y | Along z | Mean |
| --- | --- | --- | --- | --- | --- | --- | --- | --- |
| 2×2×2 | 8 | 400 | 22.39 | 1.740 | 4.381 | 4.437 | 4.750 | 4.522 |
| 3×3×2 | 10 | 400 | 22.42 | 1.760 | 4.382 | 4.438 | 4.754 | 4.525 |

A run is complete up to its top band's lowest level, measured from the valence top. VASP rounds the number of bands up to suit its processors, so two meshes can have unlike numbers. The finer mesh is the one used from here on. As a check, the static limit was also summed directly from the dipoles at the mesh's points, as ε = 1 + (8π e²/V) Σ w r²/ΔE, where r² is the squared dipole as a mean over x, y and z, with e² = 14.400 eV Å, V = 761.87 Å³ and w each point's weight with its spins. That gives 4.520, against 4.525 from VASP. Up to 20 eV, where both runs are complete, this sum is 4.398 on the coarser mesh and 4.395 on the finer. The table shows how this sum and the oscillator strengths build up with the transitions' energy.

| Up to (eV) | ε₁(0) so far | Electrons' worth of strength |
| --- | --- | --- |
| 2 | 1.076 | 0.15 |
| 3 | 1.377 | 1.25 |
| 4 | 1.777 | 3.89 |
| 5 | 2.059 | 7.10 |
| 6 | 2.425 | 13.21 |
| 7 | 2.815 | 22.34 |
| 8 | 3.105 | 31.27 |
| 9 | 3.332 | 40.30 |
| 10 | 3.503 | 48.83 |
| 12 | 3.830 | 70.56 |
| 14 | 4.036 | 89.58 |
| 16 | 4.191 | 108.83 |
| 18 | 4.310 | 127.70 |
| 20 | 4.395 | 144.64 |
| 22 | 4.450 | 157.74 |
| 24 | 4.484 | 167.71 |
| 26 | 4.504 | 174.47 |
| 28 | 4.512 | 177.77 |
| 30 | 4.515 | 179.35 |
| all | 4.520 | 182.22 |

A complete set of bands would give about the cell's 360 electrons, so 178 are missing, all in transitions above 22.42 eV. One electron's strength at the energy ΔE adds (4π e² ħ²/mV)/ΔE² = 1.81 eV²/ΔE² to the static permittivity. So the permittivity here is too low, by at most 178 × 1.81/22.42² = 0.64, and by less as far as those transitions lie higher.

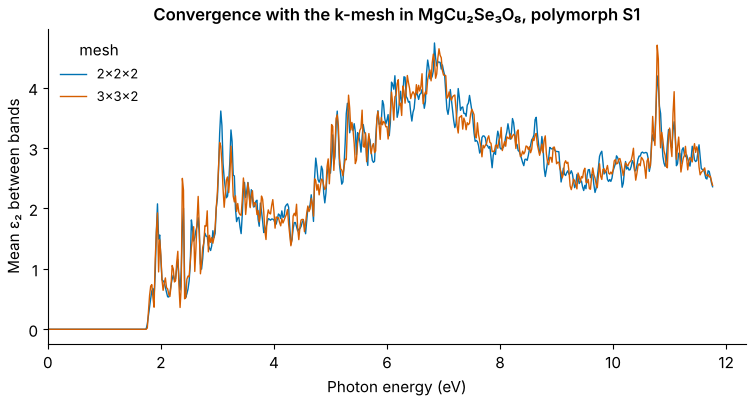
The mean ε₂ of transitions between bands on each k-mesh, as calculated, with no shift and no further smoothing.

#### The gap

The band edges were sought on the finer mesh and in a further run at the held density, at Γ and at the band edges' own points. These are VASP's levels in eV round the gap, where the edges and the least direct gap lie.

```
 k-point     4 :       0.3333    0.3333    0.0000
  band No.  band energies     occupation
    179       3.8557      2.00000
    180       3.8983      2.00000
    181       5.6890      0.00000
    182       5.8124      0.00000
 k-point     1 :      -0.3333    0.3333    0.0000
  band No.  band energies     occupation
    179       3.8643      2.00000
    180       3.8900      2.00000
    181       5.6505      0.00000
    182       5.7891      0.00000
```

So r²SCAN+rVV10 has the valence top at (0.333, 0.333, 0) and the conduction bottom at (-0.333, 0.333, 0), and its gap is 5.6505 − 3.8983 = 1.752 eV. The least direct gap is 1.760 eV, at (-0.333, 0.333, 0).

A semilocal functional tends to make gaps too narrow, so the levels were calculated again in the hybrid HSE06. A gap needs fewer k-points than a spectrum does. It was run at 500 eV on a 2×2×2 mesh, with the band edges' own points added at no weight where the mesh lacks them. r²SCAN was run first with the same settings and no rVV10, to give the starting orbitals and a gap to compare with.

```
 k-point     9 :       0.3333    0.3333    0.0000
  band No.  band energies     occupation
    179       3.8844      2.00000
    180       3.9270      2.00000
    181       5.7183      0.00000
    182       5.8395      0.00000
 k-point     4 :       0.5000    0.5000    0.0000
  band No.  band energies     occupation
    179       3.9019      2.00000
    180       3.9220      2.00000
    181       5.6642      0.00000
    182       5.8289      0.00000
```

Its gap is 5.6642 − 3.9270 = 1.737 eV, and its least direct gap among these few points 1.742 eV. The hybrid then took these settings and cycles.

```
ENCUT = 500
NBANDS = 216
GGA = PE
LHFCALC = True
HFSCREEN = 0.20787
PRECFOCK = Fast
```

```
       N       E                     dE             d eps       ncg     rms          rms(c)
DAV:   1    -0.368749361811E+03   -0.36875E+03   -0.56598E+00  7216   0.141E+01    0.330E+00
DAV:   2    -0.368705512595E+03    0.43849E-01   -0.19276E+00  5328   0.105E+01    0.370E+00
DAV:   3    -0.368696608930E+03    0.89037E-02   -0.46812E-01  7608   0.293E+00    0.334E+00
DAV:   4    -0.368691774809E+03    0.48341E-02   -0.54992E-02  5920   0.990E-01    0.256E+00
DAV:   5    -0.368684237077E+03    0.75377E-02   -0.15615E-02  5312   0.680E-01    0.167E+00
DAV:   6    -0.368681502059E+03    0.27350E-02   -0.57859E-03  4992   0.267E-01    0.116E+00
DAV:   7    -0.368679936182E+03    0.15659E-02   -0.11409E-03  2928   0.166E-01    0.856E-01
DAV:   8    -0.368679128081E+03    0.80810E-03   -0.11466E-03  2824   0.136E-01    0.637E-01
DAV:   9    -0.368678733946E+03    0.39413E-03   -0.67006E-04  2616   0.120E-01
   1 F= -.36867873E+03 E0= -.36867873E+03  d E =-.140584E-25
```

These are its levels at every point that was run.

```
 k-point     1 :       0.0000    0.0000    0.0000
  band No.  band energies     occupation
    179       2.9939      2.00000
    180       3.0270      2.00000
    181       6.0717      0.00000
    182       6.1237      0.00000
 k-point     2 :       0.5000    0.0000    0.0000
  band No.  band energies     occupation
    179       3.0214      2.00000
    180       3.0458      2.00000
    181       6.0951      0.00000
    182       6.1932      0.00000
 k-point     3 :       0.0000    0.5000    0.0000
  band No.  band energies     occupation
    179       3.0018      2.00000
    180       3.0209      2.00000
    181       6.0955      0.00000
    182       6.1454      0.00000
 k-point     4 :       0.5000    0.5000    0.0000
  band No.  band energies     occupation
    179       3.0356      2.00000
    180       3.0434      2.00000
    181       5.9756      0.00000
    182       6.1967      0.00000
 k-point     5 :       0.0000    0.0000    0.5000
  band No.  band energies     occupation
    179       2.9940      2.00000
    180       3.0199      2.00000
    181       6.0734      0.00000
    182       6.1407      0.00000
 k-point     6 :       0.5000    0.0000    0.5000
  band No.  band energies     occupation
    179       3.0104      2.00000
    180       3.0428      2.00000
    181       6.1147      0.00000
    182       6.1545      0.00000
 k-point     7 :       0.0000    0.5000    0.5000
  band No.  band energies     occupation
    179       2.9716      2.00000
    180       3.0392      2.00000
    181       6.0991      0.00000
    182       6.1595      0.00000
 k-point     8 :       0.5000    0.5000    0.5000
  band No.  band energies     occupation
    179       3.0276      2.00000
    180       3.0423      2.00000
    181       5.9891      0.00000
    182       6.1658      0.00000
 k-point     9 :       0.3333    0.3333    0.0000
  band No.  band energies     occupation
    179       3.0184      2.00000
    180       3.0472      2.00000
    181       6.0413      0.00000
    182       6.2042      0.00000
 k-point    10 :      -0.3333    0.3333    0.0000
  band No.  band energies     occupation
    179       3.0225      2.00000
    180       3.0518      2.00000
    181       5.9991      0.00000
    182       6.1728      0.00000
```

The valence top lies at (-0.333, 0.333, 0) and the conduction bottom at (0.5, 0.5, 0), so the gap is 5.9756 − 3.0518 = 2.924 eV. Among these points the least direct gap is 2.932 eV, at (0.5, 0.5, 0). At the same settings the hybrid thus changes the gap by +1.187 eV. Those settings, with no rVV10, a lower cutoff and fewer points, take the gap from r²SCAN+rVV10's 1.752 to 1.737 eV, which no error bar here covers. Against the gap of the spectrum's own bands, HSE06's lies 2.9238 − 1.7522 = 1.1716 eV higher. Moving all their empty levels up by that puts their least direct gap at 1.760 + 1.172 = 2.93 eV.

For an error bar both were run again on a 2×2×1 mesh. First r²SCAN, then HSE06:

```
 k-point     5 :       0.3333    0.3333    0.0000
  band No.  band energies     occupation
    179       3.8858      2.00000
    180       3.9287      2.00000
    181       5.7186      0.00000
    182       5.8397      0.00000
 k-point     4 :       0.5000    0.5000    0.0000
  band No.  band energies     occupation
    179       3.9034      2.00000
    180       3.9237      2.00000
    181       5.6644      0.00000
    182       5.8292      0.00000
```

```
 k-point     6 :      -0.3333    0.3333    0.0000
  band No.  band energies     occupation
    179       3.0213      2.00000
    180       3.0506      2.00000
    181       5.9994      0.00000
    182       6.1731      0.00000
 k-point     4 :       0.5000    0.5000    0.0000
  band No.  band energies     occupation
    179       3.0353      2.00000
    180       3.0426      2.00000
    181       5.9759      0.00000
    182       6.1971      0.00000
```

Here the gaps are 5.6644 − 3.9287 = 1.736 eV and 5.9759 − 3.0506 = 2.925 eV, so the hybrid's change is +1.190 eV. HSE06's gaps on the two meshes differ by |2.9238 − 2.9253| = 0.0015 eV.

Heavy atoms' orbitals make up part of the band edges, so r²SCAN was also run with spinors and spin–orbit coupling, self-consistently on a 2×2×1 mesh with the band edges' own points added. Without the coupling it gave edges that are already printed above. These are the edges with it, where each level holds one electron.

```
 k-point     5 :       0.3333    0.3333    0.0000
  band No.  band energies     occupation
    357       3.8950      1.00000
    358       3.8950      1.00000
    359       3.9384      1.00000
    360       3.9384      1.00000
    361       5.7121      0.00000
    362       5.7121      0.00000
    363       5.8299      0.00000
    364       5.8299      0.00000
 k-point     4 :       0.5000    0.5000    0.0000
  band No.  band energies     occupation
    357       3.9125      1.00000
    358       3.9125      1.00000
    359       3.9330      1.00000
    360       3.9330      1.00000
    361       5.6591      0.00000
    362       5.6591      0.00000
    363       5.8202      0.00000
    364       5.8202      0.00000
```

The gap goes from 5.6644 − 3.9287 = 1.736 eV to 5.6591 − 3.9384 = 1.721 eV, a change of -0.015 eV. Added to HSE06's gap, that gives 2.91 eV. The spectrum below leaves the coupling out.

#### Which transitions are allowed

A transition's oscillator strength along an axis is f = ΔE |r|² / (ħ²/2m), with r the dipole between its two states, read from VASP's file WAVEDER. It is added up over degenerate levels, for one spin. ħ²/2m is 3.810 eV Å². Here and below, physical constants are CODATA's. V1 is the highest filled band and C1 the lowest empty one. Here a transition counts as allowed if f reaches 0.05 along some axis, as forbidden if it stays under 0.001, and as weak in between. These are the lowest at the points of the further run, among those from at most the 11 highest filled bands to at most the 7 lowest empty ones, with r²SCAN+rVV10's own energies.

At (-0.333, 0.333, 0):

| ΔE (eV) | From | To | r² along x, y, z (Å²) | f along x | f along y | f along z | Kind |
| --- | --- | --- | --- | --- | --- | --- | --- |
| 1.760 | V1 (Cu d 81% and O p 12%) | C1 (Se p 40% and O p 31%) | 0.0007, 0.0025, 0.0251 | 0.0003 | 0.0012 | 0.0116 | weak |
| 1.786 | V2 (Cu d 81% and O p 12%) | C1 (Se p 40% and O p 31%) | 0.0009, 0.0553, 0.0542 | 0.0004 | 0.0259 | 0.0254 | weak |
| 1.897 | V3 (Cu d 80% and O p 12%) | C1 (Se p 40% and O p 31%) | 0.0064, 0.0535, 0.0826 | 0.0032 | 0.0267 | 0.0411 | weak |
| 1.899 | V1 (Cu d 81% and O p 12%) | C2 (Se p 44% and O p 34%) | 0.0039, 0.0031, 0.0990 | 0.0019 | 0.0016 | 0.0493 | weak |
| 1.925 | V2 (Cu d 81% and O p 12%) | C2 (Se p 44% and O p 34%) | 0.0185, 0.0040, 0.0032 | 0.0093 | 0.0020 | 0.0016 | weak |
| 1.956 | V4 (Cu d 80% and O p 11%) | C1 (Se p 40% and O p 31%) | 0.0167, 0.0001, 0.0117 | 0.0086 | 0.0000 | 0.0060 | weak |
| 2.036 | V3 (Cu d 80% and O p 12%) | C2 (Se p 44% and O p 34%) | 0.0231, 0.0311, 0.0093 | 0.0123 | 0.0166 | 0.0050 | weak |
| 2.036 | V5 (Cu d 80% and O p 11%) | C1 (Se p 40% and O p 31%) | 0.0432, 0.0313, 0.0007 | 0.0231 | 0.0167 | 0.0004 | weak |
| 2.095 | V4 (Cu d 80% and O p 11%) | C2 (Se p 44% and O p 34%) | 0.0033, 0.0039, 0.1066 | 0.0018 | 0.0022 | 0.0586 | allowed |
| 2.134 | V1 (Cu d 81% and O p 12%) | C3 (Se p 45% and O p 34%) | 0.0021, 0.0002, 0.0171 | 0.0012 | 0.0001 | 0.0096 | weak |
| 2.153 | V1 (Cu d 81% and O p 12%) | C4 (Se p 42% and O p 33%) | 0.0010, 0.0000, 0.0219 | 0.0006 | 0.0000 | 0.0124 | weak |
| 2.160 | V2 (Cu d 81% and O p 12%) | C3 (Se p 45% and O p 34%) | 0.0049, 0.0013, 0.0460 | 0.0027 | 0.0007 | 0.0261 | weak |

At Γ:

| ΔE (eV) | From | To | r² along x, y, z (Å²) | f along x | f along y | f along z | Kind |
| --- | --- | --- | --- | --- | --- | --- | --- |
| 1.847 | V1 (Cu d 83% and O p 10%) | C1 (Se p 43% and O p 33%) | 0.0898, 0.0337, 0.0007 | 0.0435 | 0.0163 | 0.0003 | weak |
| 1.858 | V2 (Cu d 81% and O p 11%) | C1 (Se p 43% and O p 33%) | 0.0000, 0.0000, 0.0000 | 0.0000 | 0.0000 | 0.0000 | forbidden |
| 1.910 | V1 (Cu d 83% and O p 10%) | C2 (Se p 45% and O p 32%) | 0.0000, 0.0000, 0.0000 | 0.0000 | 0.0000 | 0.0000 | forbidden |
| 1.916 | V3+4 (Cu d 79% and O p 13%) | C1 (Se p 43% and O p 33%) | 0.0012, 0.1760, 0.1082 | 0.0006 | 0.0885 | 0.0544 | allowed |
| 1.922 | V2 (Cu d 81% and O p 11%) | C2 (Se p 45% and O p 32%) | 0.0531, 0.0000, 0.0776 | 0.0268 | 0.0000 | 0.0391 | weak |
| 1.979 | V3+4 (Cu d 79% and O p 13%) | C2 (Se p 45% and O p 32%) | 0.0103, 0.0290, 0.2147 | 0.0053 | 0.0151 | 0.1115 | allowed |
| 2.051 | V5 (Cu d 78% and O p 12%) | C1 (Se p 43% and O p 33%) | 0.0000, 0.0000, 0.0000 | 0.0000 | 0.0000 | 0.0000 | forbidden |
| 2.115 | V5 (Cu d 78% and O p 12%) | C2 (Se p 45% and O p 32%) | 0.0017, 0.0235, 0.0197 | 0.0009 | 0.0130 | 0.0109 | weak |
| 2.141 | V1 (Cu d 83% and O p 10%) | C3 (Se p 48% and O p 33%) | 0.0000, 0.0000, 0.0000 | 0.0000 | 0.0000 | 0.0000 | forbidden |
| 2.152 | V2 (Cu d 81% and O p 11%) | C3 (Se p 48% and O p 33%) | 0.0002, 0.0038, 0.0001 | 0.0001 | 0.0021 | 0.0001 | weak |
| 2.210 | V3+4 (Cu d 79% and O p 13%) | C3 (Se p 48% and O p 33%) | 0.0172, 0.0007, 0.0356 | 0.0100 | 0.0004 | 0.0207 | weak |
| 2.212 | V6 (Cu d 80%) | C1 (Se p 43% and O p 33%) | 0.0058, 0.0061, 0.0191 | 0.0033 | 0.0035 | 0.0111 | weak |

The lowest transition, at (-0.333, 0.333, 0), goes from Cu d 81% and O p 12% to Se p 40% and O p 31%. It is weak, with f = 0.012 along z. The lowest allowed one at the points listed lies 0.156 eV higher, at Γ.

#### The spectrum

These are rows of VASP's imaginary part, every 0.1 eV and then every 0.5, on the 3×3×2 mesh, from just under the gap, before any shift.

```
  frequency dependent IMAGINARY DIELECTRIC FUNCTION (independent particle, no local field effects) density-density
     E(ev)      X         Y         Z        XY        YZ        ZX
    1.500000    0.000000    0.000000    0.000000    0.000000    0.000000    0.000000
    1.600000    0.000000    0.000000    0.000000    0.000000    0.000000    0.000000
    1.700000    0.000000    0.000000    0.000000    0.000000    0.000000    0.000000
    1.800000    0.063512    0.400463    1.223539    0.031719    0.286114    0.117119
    1.900000    0.618939    0.390141    2.384750    0.143138    0.108821    0.898059
    2.000000    0.301590    1.131133    2.193618   -0.172972    0.672939   -0.350834
    2.100000    0.329097    0.565912    1.278652    0.069240    0.577518    0.001714
    2.200000    0.581196    0.640885    2.107415    0.080178    0.502372   -0.184996
    2.300000    0.751010    1.508191    2.201805    0.049758    0.927210    0.062597
    2.400000    1.286345    0.985046    4.589199    0.269620    1.190475    0.919151
    2.500000    0.834842    0.429825    1.257171   -0.034331    0.058063   -0.138989
    2.600000    1.153217    0.365726    1.178392   -0.029433   -0.084806   -0.171960
    2.700000    1.050090    0.726401    0.934437   -0.110780   -0.174975   -0.311407
    2.800000    2.217913    1.264328    1.599198   -0.327221   -0.244674    0.196582
    2.900000    1.566670    1.167556    1.790257   -0.105442   -0.170785    0.019397
    3.000000    3.655628    1.643067    1.650471    0.074346   -0.186231   -0.510062
    3.100000    2.585691    2.334815    2.756052   -0.607594   -0.117223   -1.007381
    3.200000    1.869398    2.861911    2.106731   -0.275082    0.012823   -0.364333
    3.300000    1.547714    2.500563    2.129742   -0.437004    0.459802   -0.567297
    3.400000    1.382716    1.488870    2.999758   -0.379423    0.301946   -0.667096
    3.500000    1.474816    1.594706    2.596434   -0.097825   -0.052851   -0.373094
    3.600000    1.489707    2.247365    3.164432    0.048890   -0.185821   -0.565310
    3.700000    1.058197    2.248208    2.225266    0.032287    0.147467   -0.303487
    3.800000    1.771364    2.265529    2.451353    0.022376    0.046082   -0.520065
    3.900000    1.789894    1.979557    2.116925   -0.022379    0.038126   -0.342693
    4.000000    1.851210    2.083355    1.861268    0.260317   -0.103413   -0.464533
    4.100000    1.681589    2.034463    1.497295   -0.007784   -0.051661    0.043321
    4.200000    1.986686    2.000448    1.472936    0.049020   -0.242709   -0.038137
    4.300000    1.296901    1.536036    1.221031   -0.113872   -0.020110   -0.050320
    4.400000    1.689343    2.652330    2.341532   -0.198643    0.167161   -0.490635
    4.500000    1.926054    1.640034    1.990787   -0.246450    0.082983   -0.354544
    4.600000    1.810326    2.467589    2.170349    0.075551    0.523089   -0.102889
    4.700000    1.627507    1.984379    1.763437    0.023661    0.164285   -0.104536
    4.800000    2.413315    2.120988    1.903550    0.456673    0.361946   -0.126641
    4.900000    2.956274    2.152048    1.804936    0.807367    0.272090    0.058027
    5.000000    3.114272    2.074457    3.002255    0.202680    0.247991   -0.232753
    5.100000    4.093995    3.002637    3.253426    0.239205    0.109504    0.042975
    5.200000    2.711466    3.158509    2.220994    0.258879    0.286236    0.101166
    5.300000    2.607060    4.279331    3.069602    0.229979    0.014978   -0.276889
    5.400000    2.833804    4.043335    3.102009    0.779634    0.244251   -0.183694
    5.500000    3.023428    3.589141    2.751377    0.329727   -0.010198   -0.893380
    5.600000    2.907116    3.746619    2.609389    0.496754    0.896947    0.043300
    5.700000    3.193599    3.199407    2.522832    1.355823    0.450526    0.058469
    5.800000    3.057712    2.850445    2.435314    0.612342    0.135566   -0.202105
    5.900000    4.023035    3.781329    3.139213    1.288517    0.347945   -0.308099
    6.000000    3.244693    3.998164    3.086456    0.713801    0.658222   -0.150627
    6.100000    3.642550    4.029743    3.313246    0.759222    0.195411    0.116110
    6.200000    3.823753    5.052129    3.481863    0.432053    0.185207    0.342379
    6.300000    3.254822    4.707870    3.698360    0.854831    0.130607    0.227737
    6.400000    3.635374    4.856794    3.553242    0.160015    0.263237    0.044118
    6.500000    3.336255    4.141499    3.791159    0.402253    0.680462   -0.095434
    6.600000    3.635472    4.214347    4.182165    0.243276    0.911984   -0.138057
    6.700000    3.129751    4.010507    4.428077    0.128803    0.867278   -0.211017
    6.800000    4.056802    4.306741    5.203608    0.593450    0.976862   -0.305220
    6.900000    3.847523    4.757076    4.583064    0.709406    0.531362   -0.427132
    7.000000    3.808729    4.064813    4.548170    0.654623    0.562701   -0.219898
    7.100000    4.045497    3.571793    4.170983    0.310316    0.316641    0.019851
    7.200000    4.142140    3.627567    3.791678    0.340923    0.409774   -0.581419
    7.300000    3.511621    3.433050    3.568739    0.305167    0.330093   -0.670884
    7.400000    2.968194    3.171190    3.798130    0.421782    0.456450   -0.197693
    7.500000    3.708844    3.814462    3.515182    0.195817    0.750872   -0.076537
    7.600000    3.330267    3.180006    4.090150    0.148667    0.284465   -0.407002
    7.700000    2.916050    2.879699    3.583248    0.431116    0.392567   -0.558813
    7.800000    2.784889    3.342712    3.400903    0.467529    0.599323   -0.152036
    7.900000    2.982998    2.543173    3.339146    0.148579    0.461347   -0.271111
    8.000000    2.907364    3.143364    3.304576    0.194540    0.448555   -0.262972
    8.100000    2.895082    2.914704    3.254346    0.299897    0.044356   -0.484185
    8.200000    3.328935    2.607171    3.426165    0.454508    0.276122   -0.484988
    8.300000    3.189159    3.357883    3.243865    0.829762    0.111543   -0.366412
    8.400000    3.025653    2.932875    2.874502    0.426821    0.166577   -0.195030
    8.500000    2.903401    2.953443    3.067588    0.229661    0.187771   -0.191617
    8.600000    2.994938    3.633567    2.744142    0.899470    0.190936   -0.177615
    8.700000    2.842965    3.155409    2.631249    0.779921    0.236702   -0.095488
    8.800000    2.823509    3.917419    2.978336    0.804467    0.031046   -0.402440
    8.900000    2.499350    3.130472    2.908127    0.286663    0.129892   -0.500129
    9.000000    2.457556    3.086165    2.526548    0.394941    0.062234   -0.436176
    9.100000    2.523267    2.344009    2.685087    0.242888    0.224778   -0.524126
    9.200000    2.683034    2.609094    3.107272    0.256269    0.244741   -0.432895
    9.300000    2.162793    2.410638    2.795498    0.357571    0.218433   -0.292183
    9.400000    2.373207    2.282916    2.834304    0.348173    0.161811   -0.442736
    9.500000    2.322808    2.502317    3.205236    0.280076    0.225973   -0.424707
    9.600000    2.312882    2.151124    2.385467    0.182407    0.101296   -0.298519
    9.700000    2.620408    2.063328    2.459414    0.170689    0.104732   -0.360118
    9.800000    2.689839    2.051653    2.689601   -0.010633   -0.104748   -0.382134
    9.900000    2.824669    2.433311    2.945151   -0.387637   -0.153856   -0.231028
   10.000000    2.903967    2.375149    2.539136   -0.358190   -0.252206   -0.195849
   10.100000    3.105257    2.594795    2.596321   -0.369273   -0.129638   -0.000373
   10.200000    3.288189    2.203929    2.614534   -0.380721   -0.245754   -0.008511
   10.300000    3.116116    2.309311    2.923193   -0.546594   -0.082577   -0.212353
   10.400000    2.562944    2.259152    2.575016   -0.431300    0.012599   -0.100876
   10.500000    3.290870    2.359767    3.020437   -0.541401   -0.255577   -0.010984
   10.600000    3.121240    2.391923    3.004855   -0.464246   -0.191541   -0.159939
   10.700000    3.113418    4.434195    3.200019   -0.059436   -1.009598   -0.277072
   10.800000    3.811097    6.563081    3.616777    0.392905   -1.512682   -0.579885
   10.900000    2.724473    3.333541    3.066635   -0.349389   -0.483016   -0.102908
   11.000000    3.738609    3.242884    3.082424   -0.193391   -0.789592   -0.347417
   11.100000    3.032451    3.428197    2.727074   -0.029790   -0.607192   -0.064447
   11.200000    2.658612    2.374434    2.653072   -0.686003   -0.423698    0.015254
   11.300000    3.002317    2.867977    2.611497   -0.827074   -0.576772    0.366639
   11.400000    2.747110    2.565515    2.828813   -0.600761   -0.547737    0.256947
   11.500000    3.290388    2.467927    3.110469   -0.570809   -0.183833   -0.357368
   11.600000    2.892355    2.188887    2.728979   -0.449771   -0.323741   -0.063717
   11.700000    2.772267    2.136098    2.598442   -0.416886   -0.158805    0.150354
   12.000000    2.257735    2.062455    2.358621   -0.147519   -0.011349    0.186421
   12.500000    2.440612    1.960096    2.342939   -0.177908    0.066702    0.250897
   13.000000    2.184392    2.157567    2.236631   -0.002395    0.419313    0.123350
   13.500000    1.663834    1.932002    2.199764    0.024401    0.351860   -0.134868
   14.000000    1.632961    2.053999    2.416248    0.037383    0.270860    0.037573
   14.500000    1.858250    1.740602    2.059130   -0.033914    0.116060   -0.284570
   15.000000    1.835626    1.739033    2.060803    0.150217    0.022301    0.056567
   15.500000    1.769387    1.588094    1.870740    0.158565    0.222147    0.101147
   16.000000    1.693685    1.523346    1.538537    0.110465    0.068828    0.178391
   16.500000    1.564191    1.702020    1.644080   -0.005431   -0.023820    0.012999
   17.000000    1.624846    1.570585    1.475398    0.064649   -0.123297    0.045698
   17.500000    1.634808    1.518666    1.697769   -0.017416   -0.102230   -0.009464
   18.000000    1.369283    1.449135    1.421288    0.006967    0.018519    0.002191
   18.500000    1.302160    1.458297    1.333299    0.021052   -0.076865    0.069505
   19.000000    1.266064    1.303527    1.141892   -0.072293   -0.044633    0.060046
   19.500000    1.110046    1.208125    1.132518   -0.068464    0.020976    0.027529
   20.000000    1.059962    1.176067    1.091025   -0.060975    0.037567   -0.040118
   20.500000    1.042165    0.894615    0.897875   -0.055754   -0.012962    0.057552
   21.000000    0.894754    0.807910    0.851056   -0.027715   -0.065354    0.028238
   21.500000    0.919577    0.760414    0.822752   -0.033146   -0.037019    0.006773
   22.000000    0.743916    0.756444    0.811802    0.003070   -0.065770    0.022508
```

Every transition under 30 eV was moved up by the 1.172 eV that brings the gap to HSE06's, with its dipole kept, and ε₁ was found again. That takes the mean static permittivity from 4.52 to 3.95, with principal values from 3.65 to 4.23.

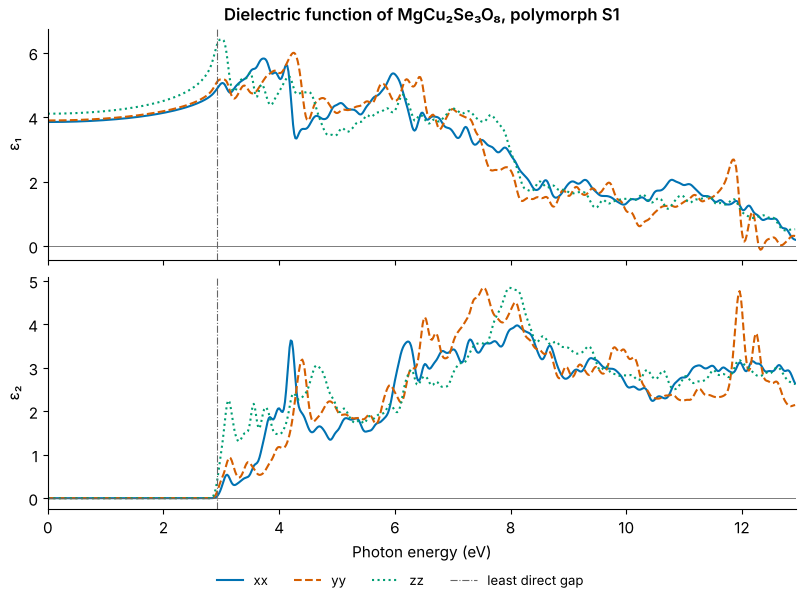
The real (top) and imaginary (bottom) diagonal parts of the dielectric tensor from independent transitions in r²SCAN+rVV10, moved up by 1.17 eV to HSE06's gap, smoothed by 0.05 eV.

The table gives the tensor that results, in the axes above, each value as a mean over 0.02 eV. The complex index is n + ik = √ε, the absorption coefficient is α = 4πk/λ, and the reflectance face on is |(√ε − 1)/(√ε + 1)|². In the table n, k and α are those of the mean of the tensor's diagonal, and R is the mean over its three principal polarisations.

| Energy (eV) | ε₁ xx | ε₁ yy | ε₁ zz | ε₁ xy | ε₁ xz | ε₁ yz | ε₂ xx | ε₂ yy | ε₂ zz | ε₂ xy | ε₂ xz | ε₂ yz | n | k | α (1/µm) | R (%) |
| --- | --- | --- | --- | --- | --- | --- | --- | --- | --- | --- | --- | --- | --- | --- | --- | --- |
| 0.0 | 3.85 | 3.90 | 4.11 | 0.10 | -0.18 | 0.16 | 0.00 | 0.00 | 0.00 | 0.00 | 0.00 | 0.00 | 1.988 | 0.000 | 0.00 | 10.9 |
| 0.5 | 3.86 | 3.91 | 4.13 | 0.10 | -0.18 | 0.16 | 0.00 | 0.00 | 0.00 | 0.00 | 0.00 | 0.00 | 1.992 | 0.000 | 0.00 | 11.0 |
| 1.0 | 3.91 | 3.96 | 4.19 | 0.10 | -0.18 | 0.17 | 0.00 | 0.00 | 0.00 | 0.00 | 0.00 | 0.00 | 2.005 | 0.000 | 0.00 | 11.2 |
| 1.5 | 4.00 | 4.04 | 4.30 | 0.10 | -0.19 | 0.18 | 0.00 | 0.00 | 0.00 | 0.00 | 0.00 | 0.00 | 2.028 | 0.000 | 0.00 | 11.5 |
| 2.0 | 4.13 | 4.19 | 4.50 | 0.10 | -0.20 | 0.20 | 0.00 | 0.00 | 0.00 | 0.00 | 0.00 | 0.00 | 2.067 | 0.000 | 0.00 | 12.1 |
| 2.1 | 4.17 | 4.22 | 4.56 | 0.10 | -0.20 | 0.21 | 0.00 | 0.00 | 0.00 | 0.00 | 0.00 | 0.00 | 2.078 | 0.000 | 0.00 | 12.2 |
| 2.2 | 4.21 | 4.27 | 4.63 | 0.10 | -0.20 | 0.21 | 0.00 | 0.00 | 0.00 | 0.00 | 0.00 | 0.00 | 2.090 | 0.000 | 0.00 | 12.4 |
| 2.3 | 4.26 | 4.31 | 4.70 | 0.10 | -0.20 | 0.22 | 0.00 | 0.00 | 0.00 | 0.00 | 0.00 | 0.00 | 2.103 | 0.000 | 0.00 | 12.6 |
| 2.4 | 4.31 | 4.37 | 4.79 | 0.11 | -0.20 | 0.23 | 0.00 | 0.00 | 0.00 | 0.00 | 0.00 | 0.00 | 2.119 | 0.000 | 0.00 | 12.8 |
| 2.5 | 4.37 | 4.43 | 4.90 | 0.11 | -0.21 | 0.25 | 0.00 | 0.00 | 0.00 | 0.00 | 0.00 | 0.00 | 2.137 | 0.000 | 0.00 | 13.1 |
| 2.6 | 4.44 | 4.51 | 5.03 | 0.11 | -0.20 | 0.27 | 0.00 | 0.00 | 0.00 | 0.00 | 0.00 | 0.00 | 2.159 | 0.000 | 0.00 | 13.4 |
| 2.7 | 4.52 | 4.61 | 5.21 | 0.11 | -0.20 | 0.29 | 0.00 | 0.00 | 0.00 | 0.00 | 0.00 | 0.00 | 2.186 | 0.000 | 0.00 | 13.8 |
| 2.8 | 4.63 | 4.74 | 5.48 | 0.12 | -0.19 | 0.34 | 0.00 | 0.00 | 0.00 | 0.00 | 0.00 | 0.00 | 2.225 | 0.000 | 0.00 | 14.4 |
| 2.9 | 4.79 | 4.98 | 6.03 | 0.14 | -0.15 | 0.43 | 0.00 | 0.00 | 0.00 | 0.00 | 0.00 | 0.00 | 2.296 | 0.000 | 0.00 | 15.4 |
| 3.0 | 5.11 | 5.14 | 6.15 | 0.20 | -0.13 | 0.36 | 0.22 | 0.63 | 1.33 | 0.10 | 0.10 | 0.03 | 2.343 | 0.155 | 4.71 | 16.3 |
| 3.1 | 4.82 | 5.29 | 5.97 | 0.03 | -0.51 | 0.72 | 0.88 | 1.05 | 3.29 | 0.28 | 1.13 | 0.88 | 2.345 | 0.371 | 11.64 | 17.6 |
| 3.2 | 4.81 | 4.37 | 4.55 | 0.06 | -0.53 | 0.12 | 0.21 | 0.61 | 1.41 | -0.12 | -0.28 | 0.37 | 2.147 | 0.174 | 5.64 | 13.6 |
| 3.3 | 5.03 | 4.69 | 4.93 | 0.13 | -0.32 | 0.00 | 0.38 | 0.35 | 1.16 | -0.01 | -0.11 | 0.28 | 2.215 | 0.142 | 4.76 | 14.5 |
| 3.4 | 5.10 | 4.98 | 4.96 | 0.09 | -0.21 | 0.10 | 0.50 | 0.66 | 1.56 | 0.12 | 0.02 | 0.46 | 2.248 | 0.202 | 6.95 | 15.3 |
| 3.5 | 5.33 | 4.42 | 5.26 | 0.00 | -0.15 | -0.12 | 0.23 | 0.68 | 0.81 | 0.01 | 0.06 | 0.14 | 2.240 | 0.127 | 4.52 | 14.8 |
| 3.6 | 5.23 | 4.66 | 3.46 | -0.15 | -0.90 | -0.73 | 0.60 | 0.36 | 0.58 | -0.08 | 0.07 | 0.00 | 2.112 | 0.121 | 4.42 | 12.6 |
| 3.7 | 5.92 | 5.09 | 5.51 | -0.07 | -0.72 | -0.10 | 1.36 | 0.54 | 1.73 | -0.10 | -0.26 | 0.08 | 2.361 | 0.256 | 9.62 | 16.9 |
| 3.8 | 6.18 | 5.50 | 4.90 | -0.17 | -0.42 | -0.47 | 1.85 | 0.73 | 2.01 | -0.16 | -0.21 | -0.21 | 2.374 | 0.322 | 12.42 | 17.3 |
| 3.9 | 5.54 | 5.53 | 4.65 | 0.04 | -0.19 | -0.15 | 1.41 | 0.85 | 1.35 | -0.26 | -0.07 | -0.53 | 2.304 | 0.261 | 10.32 | 16.1 |
| 4.0 | 4.85 | 5.22 | 4.64 | 0.34 | -0.44 | 0.21 | 2.48 | 1.19 | 1.36 | -0.40 | 0.30 | -0.16 | 2.245 | 0.373 | 15.13 | 16.1 |
| 4.1 | 5.70 | 5.42 | 5.10 | 0.19 | -0.68 | 0.17 | 1.71 | 1.06 | 1.62 | -0.01 | -0.01 | -0.27 | 2.346 | 0.312 | 12.97 | 16.9 |
| 4.2 | 4.96 | 5.86 | 5.74 | -0.09 | -0.79 | 0.27 | 4.74 | 1.38 | 2.45 | 0.02 | -0.65 | -0.05 | 2.422 | 0.590 | 25.11 | 20.1 |
| 4.3 | 3.29 | 6.07 | 4.66 | 0.26 | -0.42 | 0.57 | 1.61 | 2.60 | 2.12 | -0.30 | -0.35 | -0.06 | 2.214 | 0.477 | 20.77 | 15.8 |
| 4.4 | 3.82 | 5.07 | 4.92 | 0.34 | -0.65 | 0.40 | 1.78 | 4.11 | 2.32 | -0.33 | -0.45 | 0.28 | 2.232 | 0.613 | 27.35 | 17.3 |
| 4.5 | 3.67 | 3.65 | 4.91 | 0.35 | -0.23 | 0.04 | 1.50 | 2.38 | 2.42 | -0.31 | -0.74 | 0.45 | 2.081 | 0.505 | 23.02 | 14.6 |
| 4.6 | 4.13 | 4.62 | 4.74 | 0.31 | -0.40 | 0.25 | 1.44 | 1.65 | 2.90 | -0.48 | -0.78 | 0.42 | 2.170 | 0.460 | 21.44 | 15.5 |
| 4.7 | 4.12 | 4.64 | 4.15 | 0.47 | -0.05 | -0.04 | 1.82 | 1.97 | 2.93 | -0.13 | -0.62 | -0.04 | 2.140 | 0.523 | 24.94 | 15.7 |
| 4.8 | 3.96 | 4.47 | 3.42 | 0.20 | -0.02 | 0.38 | 1.65 | 2.17 | 2.75 | -0.06 | -0.57 | -0.16 | 2.057 | 0.531 | 25.85 | 14.8 |
| 4.9 | 4.27 | 4.17 | 3.49 | 0.43 | -0.05 | 0.14 | 1.21 | 2.21 | 2.24 | 0.10 | -0.31 | 0.06 | 2.047 | 0.461 | 22.90 | 13.9 |
| 5.0 | 4.18 | 3.88 | 3.18 | 0.35 | 0.13 | 0.09 | 1.50 | 2.04 | 1.90 | -0.07 | -0.42 | 0.04 | 1.988 | 0.456 | 23.09 | 13.1 |
| 5.1 | 4.40 | 4.19 | 3.81 | 0.46 | -0.13 | 0.06 | 1.83 | 1.92 | 2.00 | -0.05 | -0.27 | -0.09 | 2.085 | 0.460 | 23.76 | 14.3 |
| 5.2 | 4.22 | 4.12 | 3.66 | 0.25 | 0.12 | 0.24 | 1.72 | 1.81 | 1.73 | 0.10 | -0.37 | 0.05 | 2.045 | 0.428 | 22.58 | 13.5 |
| 5.3 | 4.30 | 4.20 | 3.83 | 0.25 | 0.07 | 0.08 | 1.76 | 1.78 | 1.75 | -0.11 | -0.04 | -0.07 | 2.072 | 0.425 | 22.85 | 13.8 |
| 5.4 | 3.95 | 4.27 | 4.03 | 0.24 | -0.29 | 0.39 | 1.82 | 1.78 | 2.20 | -0.02 | -0.58 | -0.15 | 2.074 | 0.466 | 25.52 | 14.2 |
| 5.5 | 4.46 | 4.62 | 4.44 | 0.42 | -0.22 | 0.46 | 1.51 | 1.84 | 1.61 | -0.05 | -0.27 | 0.00 | 2.157 | 0.383 | 21.33 | 14.7 |
| 5.6 | 4.52 | 4.21 | 3.75 | 0.38 | 0.18 | 0.30 | 1.34 | 1.85 | 1.60 | -0.17 | -0.19 | 0.14 | 2.076 | 0.384 | 21.81 | 13.7 |
| 5.7 | 4.53 | 4.82 | 4.03 | 0.58 | 0.25 | 0.39 | 1.74 | 1.44 | 2.02 | -0.27 | -0.27 | 0.11 | 2.150 | 0.403 | 23.29 | 14.9 |
| 5.8 | 4.93 | 5.05 | 4.12 | 0.72 | 0.23 | 0.20 | 1.84 | 2.17 | 1.90 | -0.04 | -0.05 | 0.29 | 2.213 | 0.445 | 26.15 | 15.8 |
| 5.9 | 5.22 | 4.99 | 4.27 | 0.84 | -0.01 | 0.33 | 2.01 | 2.86 | 2.56 | 0.06 | -0.01 | 0.25 | 2.264 | 0.547 | 32.73 | 17.3 |
| 6.0 | 5.35 | 4.69 | 4.16 | 0.64 | -0.09 | 0.05 | 2.91 | 2.34 | 1.99 | 0.51 | -0.20 | 0.18 | 2.241 | 0.538 | 32.69 | 16.8 |
| 6.1 | 5.34 | 4.69 | 4.74 | 0.23 | -0.22 | 0.27 | 3.45 | 1.98 | 2.04 | 0.38 | -0.19 | 0.07 | 2.285 | 0.545 | 33.72 | 17.5 |
| 6.2 | 4.48 | 5.39 | 4.23 | 0.52 | 0.10 | 0.28 | 4.08 | 2.81 | 3.24 | 0.19 | -0.21 | 0.61 | 2.290 | 0.737 | 46.33 | 19.5 |
| 6.3 | 3.41 | 4.82 | 3.92 | 0.55 | -0.26 | 0.20 | 3.71 | 3.10 | 3.62 | 0.24 | -0.04 | 0.14 | 2.167 | 0.802 | 51.22 | 19.0 |
| 6.4 | 3.77 | 5.14 | 4.27 | 0.60 | -0.49 | 0.22 | 2.51 | 2.83 | 2.45 | 0.26 | -0.29 | 0.29 | 2.179 | 0.596 | 38.66 | 16.5 |
| 6.5 | 4.31 | 4.57 | 3.89 | 1.09 | 0.11 | 0.30 | 3.70 | 4.80 | 2.86 | 1.08 | -0.14 | 0.12 | 2.230 | 0.849 | 55.93 | 19.6 |
| 6.6 | 4.00 | 3.64 | 3.50 | 0.30 | -0.23 | 0.26 | 2.74 | 3.42 | 2.65 | 0.60 | -0.18 | 0.28 | 2.055 | 0.714 | 47.79 | 16.4 |
| 6.7 | 3.98 | 4.22 | 4.04 | 0.56 | 0.36 | 0.64 | 3.03 | 4.05 | 2.86 | 0.50 | -0.81 | -0.01 | 2.160 | 0.766 | 52.04 | 18.3 |
| 6.8 | 3.92 | 3.45 | 3.87 | 0.85 | 0.17 | 0.16 | 3.75 | 2.89 | 2.52 | 0.75 | -0.12 | 0.81 | 2.071 | 0.737 | 50.79 | 16.7 |
| 6.9 | 3.74 | 3.97 | 4.04 | -0.07 | -0.03 | 0.05 | 3.27 | 3.06 | 2.54 | 1.06 | 0.13 | 0.38 | 2.100 | 0.704 | 49.23 | 17.1 |
| 7.0 | 3.57 | 4.53 | 4.40 | 0.22 | -0.10 | 0.33 | 3.62 | 3.74 | 3.25 | 0.98 | -0.46 | 0.29 | 2.195 | 0.806 | 57.18 | 19.0 |
| 7.1 | 3.16 | 4.17 | 4.25 | -0.38 | 0.11 | 0.35 | 3.06 | 3.96 | 3.21 | 0.87 | -0.16 | 0.52 | 2.122 | 0.803 | 57.80 | 18.4 |
| 7.2 | 3.76 | 4.12 | 4.17 | -0.02 | 0.25 | 0.04 | 2.89 | 3.87 | 2.92 | 0.69 | 0.01 | 0.38 | 2.141 | 0.754 | 55.00 | 17.9 |
| 7.3 | 3.41 | 4.11 | 4.20 | -0.43 | 0.09 | 0.13 | 3.83 | 3.78 | 3.26 | 0.49 | -0.19 | 0.27 | 2.149 | 0.844 | 62.42 | 19.3 |
| 7.4 | 2.97 | 3.19 | 4.00 | -0.09 | -0.05 | 0.22 | 3.27 | 4.36 | 3.55 | 0.51 | 0.20 | 0.21 | 2.053 | 0.908 | 68.09 | 19.1 |
| 7.5 | 3.49 | 3.30 | 3.82 | -0.49 | -0.36 | 0.17 | 3.30 | 4.72 | 3.49 | 0.53 | 0.14 | 0.13 | 2.092 | 0.917 | 69.71 | 19.8 |
| 7.6 | 3.14 | 2.48 | 3.96 | -0.16 | -0.41 | 0.43 | 3.57 | 4.72 | 3.26 | 0.34 | -0.16 | 0.28 | 2.024 | 0.951 | 73.28 | 19.8 |
| 7.7 | 3.17 | 2.29 | 4.01 | -0.28 | -0.25 | 0.26 | 3.65 | 4.14 | 4.17 | 0.45 | -0.34 | 0.58 | 2.031 | 0.982 | 76.67 | 20.1 |
| 7.8 | 2.77 | 2.15 | 3.66 | -0.29 | -0.23 | 0.16 | 3.51 | 4.14 | 4.42 | 0.23 | -0.12 | 0.96 | 1.974 | 1.018 | 80.52 | 20.0 |
| 7.9 | 3.22 | 2.41 | 3.69 | 0.11 | -0.20 | -0.06 | 3.75 | 4.09 | 4.68 | 0.11 | 0.09 | 0.95 | 2.038 | 1.023 | 81.94 | 20.6 |
| 8.0 | 2.74 | 2.31 | 2.81 | -0.03 | -0.45 | -0.37 | 4.15 | 4.51 | 4.86 | 1.00 | -0.35 | 0.77 | 1.979 | 1.138 | 92.29 | 22.0 |
| 8.1 | 2.61 | 1.77 | 2.53 | -0.21 | -0.06 | -0.09 | 4.24 | 4.85 | 4.71 | 0.63 | -0.38 | 0.80 | 1.930 | 1.192 | 97.84 | 22.7 |
| 8.2 | 2.30 | 1.36 | 1.74 | -0.41 | -0.22 | -0.41 | 3.90 | 3.90 | 4.81 | 0.43 | -0.39 | 0.44 | 1.785 | 1.177 | 97.86 | 22.0 |
| 8.3 | 2.03 | 1.61 | 1.73 | -0.31 | -0.44 | -0.18 | 3.74 | 3.61 | 4.10 | 0.25 | -0.33 | 0.39 | 1.733 | 1.101 | 92.64 | 20.3 |
| 8.4 | 1.55 | 1.33 | 1.53 | -0.20 | -0.17 | -0.37 | 3.59 | 3.42 | 3.59 | 0.30 | -0.38 | 0.31 | 1.627 | 1.086 | 92.42 | 19.5 |
| 8.5 | 1.61 | 1.51 | 2.08 | -0.22 | 0.21 | -0.08 | 3.24 | 3.47 | 3.62 | 0.18 | -0.51 | 0.36 | 1.671 | 1.030 | 88.77 | 18.5 |
| 8.6 | 2.19 | 1.55 | 1.78 | -0.27 | -0.03 | 0.02 | 3.25 | 3.17 | 3.80 | 0.35 | -0.28 | 0.62 | 1.690 | 1.008 | 87.85 | 18.0 |
| 8.7 | 1.60 | 1.11 | 1.87 | -0.15 | -0.29 | -0.57 | 3.75 | 3.52 | 3.48 | 0.21 | -0.28 | 0.55 | 1.646 | 1.088 | 95.96 | 19.9 |
| 8.8 | 1.45 | 1.24 | 1.66 | -0.03 | -0.24 | -0.31 | 3.04 | 2.80 | 3.69 | 0.19 | -0.48 | 0.26 | 1.572 | 1.011 | 90.14 | 17.6 |
| 8.9 | 1.61 | 1.89 | 1.78 | -0.11 | 0.19 | -0.23 | 2.78 | 2.82 | 3.46 | 0.31 | -0.52 | 0.34 | 1.622 | 0.931 | 84.02 | 16.2 |
| 9.0 | 1.90 | 1.34 | 1.70 | -0.28 | -0.04 | -0.30 | 2.80 | 2.98 | 3.48 | 0.35 | -0.38 | 0.46 | 1.604 | 0.963 | 87.82 | 16.9 |
| 9.1 | 2.01 | 1.89 | 1.61 | -0.12 | -0.02 | -0.44 | 2.99 | 2.79 | 3.37 | 0.10 | -0.33 | 0.43 | 1.642 | 0.928 | 85.60 | 16.4 |
| 9.2 | 1.80 | 1.58 | 1.60 | 0.01 | -0.13 | -0.63 | 2.87 | 3.30 | 3.37 | 0.47 | -0.40 | 0.35 | 1.620 | 0.982 | 91.56 | 17.5 |
| 9.3 | 2.08 | 1.57 | 1.73 | 0.03 | -0.04 | -0.30 | 3.13 | 2.98 | 3.43 | 0.23 | -0.53 | 0.12 | 1.650 | 0.963 | 90.79 | 17.0 |
| 9.4 | 1.73 | 1.92 | 1.33 | 0.09 | 0.22 | -0.42 | 3.36 | 2.85 | 3.42 | 0.48 | -0.45 | 0.30 | 1.623 | 0.988 | 94.17 | 17.5 |
| 9.5 | 1.59 | 1.48 | 1.03 | -0.25 | 0.27 | -0.40 | 3.37 | 3.08 | 3.10 | 0.60 | -0.30 | -0.01 | 1.554 | 1.023 | 98.53 | 18.2 |
| 9.6 | 1.53 | 1.72 | 1.62 | -0.24 | 0.02 | -0.36 | 3.04 | 2.76 | 2.95 | 0.35 | -0.26 | 0.08 | 1.575 | 0.926 | 90.13 | 16.1 |
| 9.7 | 1.52 | 2.05 | 1.18 | 0.24 | -0.01 | -0.43 | 3.06 | 3.03 | 2.86 | 0.54 | -0.37 | -0.06 | 1.575 | 0.946 | 93.01 | 16.4 |
| 9.8 | 1.42 | 1.54 | 1.46 | -0.25 | 0.14 | -0.17 | 3.06 | 3.70 | 2.92 | 0.93 | -0.16 | 0.25 | 1.584 | 1.019 | 101.17 | 17.7 |
| 9.9 | 1.34 | 1.51 | 1.52 | -0.46 | -0.22 | -0.47 | 2.90 | 3.33 | 2.80 | 0.89 | -0.27 | 0.07 | 1.549 | 0.971 | 97.47 | 16.8 |
| 10.0 | 1.23 | 0.78 | 1.41 | -0.97 | -0.09 | -0.18 | 2.49 | 3.31 | 2.74 | 0.45 | -0.48 | 0.15 | 1.449 | 0.981 | 99.45 | 17.6 |
| 10.1 | 1.57 | 1.23 | 1.47 | -0.49 | 0.11 | -0.33 | 2.56 | 3.20 | 2.84 | 0.38 | -0.37 | 0.12 | 1.520 | 0.943 | 96.56 | 16.4 |
| 10.2 | 1.43 | 0.60 | 1.52 | -0.70 | 0.05 | -0.21 | 2.45 | 3.22 | 2.63 | 0.30 | -0.49 | 0.02 | 1.447 | 0.955 | 98.78 | 16.9 |
| 10.3 | 1.57 | 0.90 | 1.75 | -0.51 | 0.22 | -0.23 | 2.54 | 2.58 | 2.82 | 0.26 | -0.49 | 0.25 | 1.484 | 0.891 | 93.03 | 15.5 |
| 10.4 | 1.19 | 0.74 | 1.21 | -0.49 | 0.26 | -0.38 | 2.26 | 2.33 | 2.93 | 0.24 | -0.46 | 0.18 | 1.372 | 0.914 | 96.35 | 15.8 |
| 10.5 | 1.73 | 0.98 | 1.34 | -0.59 | 0.13 | -0.35 | 2.34 | 2.33 | 2.64 | 0.31 | -0.39 | 0.27 | 1.438 | 0.846 | 90.06 | 14.6 |
| 10.6 | 1.69 | 1.21 | 1.52 | -0.75 | 0.22 | -0.42 | 2.31 | 2.27 | 2.85 | 0.22 | -0.42 | 0.20 | 1.476 | 0.839 | 90.15 | 14.9 |
| 10.7 | 1.90 | 1.21 | 0.98 | -0.63 | 0.34 | -0.47 | 2.24 | 2.39 | 2.67 | 0.23 | -0.25 | 0.22 | 1.441 | 0.844 | 91.48 | 15.0 |
| 10.8 | 2.17 | 1.38 | 1.35 | -0.76 | 0.19 | -0.49 | 2.70 | 2.58 | 2.49 | 0.21 | -0.45 | 0.08 | 1.533 | 0.845 | 92.52 | 15.2 |
| 10.9 | 2.09 | 1.41 | 1.56 | -0.83 | 0.36 | -0.58 | 2.57 | 2.20 | 2.50 | 0.20 | -0.37 | 0.09 | 1.523 | 0.796 | 87.91 | 14.5 |
| 11.0 | 1.87 | 1.42 | 1.58 | -1.02 | 0.35 | -0.53 | 2.79 | 2.27 | 2.89 | 0.00 | -0.39 | -0.10 | 1.538 | 0.862 | 96.05 | 15.9 |
| 11.1 | 1.99 | 1.37 | 1.22 | -0.77 | 0.53 | -0.57 | 2.86 | 2.18 | 2.69 | -0.31 | -0.19 | -0.15 | 1.504 | 0.857 | 96.42 | 15.3 |
| 11.2 | 1.73 | 1.61 | 1.55 | -0.77 | 0.42 | -0.48 | 3.11 | 2.51 | 2.77 | -0.36 | -0.18 | -0.29 | 1.560 | 0.897 | 101.77 | 15.9 |
| 11.3 | 1.48 | 1.29 | 1.48 | -0.69 | 0.29 | -0.37 | 3.19 | 2.54 | 2.66 | -0.49 | 0.07 | -0.16 | 1.509 | 0.927 | 106.14 | 16.2 |
| 11.4 | 1.50 | 1.56 | 1.53 | -0.68 | 0.19 | -0.32 | 2.99 | 2.47 | 2.76 | -0.54 | -0.14 | -0.14 | 1.528 | 0.897 | 103.69 | 15.4 |
| 11.5 | 1.52 | 1.55 | 1.50 | -0.44 | 0.31 | -0.38 | 3.06 | 2.30 | 3.14 | -0.59 | -0.25 | -0.09 | 1.540 | 0.920 | 107.19 | 15.7 |
| 11.6 | 1.53 | 1.73 | 1.43 | -0.38 | 0.37 | -0.67 | 2.80 | 2.36 | 2.73 | -0.51 | -0.19 | -0.23 | 1.520 | 0.865 | 101.68 | 14.8 |
| 11.7 | 1.17 | 1.97 | 1.21 | -0.23 | 0.28 | -0.55 | 3.09 | 2.42 | 2.91 | -0.57 | -0.05 | -0.12 | 1.518 | 0.924 | 109.61 | 15.9 |
| 11.8 | 1.18 | 2.51 | 1.29 | -0.01 | 0.23 | -0.83 | 3.01 | 2.60 | 2.67 | -0.57 | -0.13 | -0.23 | 1.562 | 0.883 | 105.63 | 15.7 |
| 11.9 | 1.42 | 2.51 | 1.37 | 0.11 | 0.27 | -0.77 | 2.72 | 3.63 | 3.05 | -0.03 | -0.25 | -0.87 | 1.637 | 0.957 | 115.38 | 17.0 |
| 12.0 | 0.89 | -0.64 | 0.92 | -0.94 | 0.81 | 0.24 | 2.93 | 3.96 | 2.92 | -0.21 | -0.05 | -0.82 | 1.357 | 1.206 | 146.62 | 23.4 |
| 12.1 | 1.29 | 0.27 | 0.87 | -0.37 | 0.33 | 0.04 | 2.73 | 2.61 | 3.07 | -0.73 | 0.09 | -0.43 | 1.366 | 1.027 | 125.94 | 18.2 |
| 12.2 | 0.71 | 1.57 | 0.76 | -0.05 | 0.51 | -0.03 | 3.03 | 3.00 | 2.85 | -0.46 | -0.13 | -0.72 | 1.439 | 1.029 | 127.27 | 18.2 |
| 12.3 | 1.04 | -0.27 | 0.95 | -0.97 | 0.54 | 0.25 | 3.08 | 2.83 | 2.80 | -0.54 | 0.00 | -0.47 | 1.328 | 1.091 | 136.02 | 22.0 |
| 12.4 | 0.89 | 0.28 | 1.05 | -0.28 | 0.61 | 0.16 | 2.73 | 2.55 | 3.03 | -0.78 | 0.31 | -0.69 | 1.343 | 1.031 | 129.58 | 18.2 |
| 12.5 | 0.81 | 0.17 | 1.03 | -0.03 | 0.24 | 0.28 | 2.90 | 2.49 | 2.71 | -0.56 | 0.20 | -0.43 | 1.314 | 1.028 | 130.24 | 18.1 |
| 12.6 | 0.97 | 0.29 | 0.80 | -0.02 | 0.07 | 0.45 | 3.07 | 2.92 | 3.04 | -0.56 | 0.26 | -0.43 | 1.373 | 1.095 | 139.88 | 19.5 |
| 12.7 | 0.34 | -0.02 | 0.44 | 0.06 | 0.55 | 0.19 | 2.87 | 2.24 | 2.79 | -0.59 | 0.01 | -0.32 | 1.204 | 1.093 | 140.70 | 20.4 |
| 12.8 | 0.48 | 0.16 | 0.46 | 0.20 | 0.40 | 0.46 | 3.17 | 2.08 | 2.63 | -0.43 | -0.09 | -0.22 | 1.228 | 1.069 | 138.70 | 19.7 |
| 12.9 | 0.16 | 0.33 | 0.50 | 0.16 | 0.37 | 0.35 | 2.67 | 2.21 | 2.63 | -0.40 | 0.27 | -0.22 | 1.195 | 1.047 | 136.88 | 19.4 |
| 13.0 | 0.33 | 0.36 | 0.32 | 0.18 | 0.11 | 0.48 | 2.31 | 1.99 | 2.58 | -0.31 | 0.24 | -0.01 | 1.152 | 0.995 | 131.06 | 18.2 |
| 13.5 | 0.59 | 0.50 | 0.63 | 0.16 | 0.13 | 0.25 | 2.50 | 2.17 | 2.35 | -0.33 | 0.27 | 0.03 | 1.221 | 0.958 | 131.07 | 16.6 |
| 14.0 | 0.11 | 0.62 | 0.66 | 0.28 | 0.03 | 0.27 | 2.50 | 1.91 | 2.42 | -0.18 | 0.32 | 0.04 | 1.180 | 0.964 | 136.85 | 17.0 |
| 14.5 | 0.15 | 0.50 | 0.58 | 0.21 | -0.11 | 0.09 | 1.85 | 1.79 | 2.17 | 0.01 | -0.07 | 0.17 | 1.093 | 0.887 | 130.33 | 15.8 |
| 15.0 | 0.54 | 0.74 | 0.41 | 0.13 | 0.06 | -0.06 | 1.84 | 1.77 | 1.98 | 0.08 | -0.02 | 0.19 | 1.119 | 0.833 | 126.58 | 13.7 |
| 15.5 | 0.53 | 0.25 | 0.40 | -0.01 | 0.01 | -0.15 | 1.93 | 2.07 | 1.88 | 0.09 | -0.08 | 0.14 | 1.094 | 0.896 | 140.81 | 15.7 |
| 16.0 | 0.39 | 0.34 | 0.34 | 0.11 | 0.37 | -0.14 | 1.95 | 1.68 | 1.91 | 0.09 | -0.17 | -0.03 | 1.058 | 0.873 | 141.54 | 15.6 |
| 16.5 | 0.40 | 0.22 | 0.30 | -0.13 | 0.18 | -0.09 | 1.72 | 1.62 | 1.89 | 0.04 | 0.19 | 0.01 | 1.019 | 0.856 | 143.21 | 15.5 |
| 17.0 | 0.31 | 0.42 | 0.18 | -0.11 | 0.09 | -0.14 | 1.80 | 1.62 | 1.75 | 0.07 | 0.08 | 0.00 | 1.013 | 0.850 | 146.52 | 15.3 |
| 17.5 | 0.07 | 0.26 | 0.06 | -0.02 | -0.05 | -0.12 | 1.64 | 1.66 | 1.63 | -0.01 | 0.07 | 0.05 | 0.943 | 0.870 | 154.33 | 16.8 |
| 18.0 | 0.19 | 0.20 | 0.13 | -0.12 | 0.01 | -0.12 | 1.63 | 1.57 | 1.63 | 0.12 | 0.08 | -0.11 | 0.947 | 0.852 | 155.36 | 16.2 |
| 18.5 | 0.15 | 0.31 | 0.05 | -0.12 | 0.03 | -0.03 | 1.44 | 1.53 | 1.48 | -0.02 | -0.01 | -0.09 | 0.912 | 0.813 | 152.49 | 15.7 |
| 19.0 | 0.02 | 0.21 | 0.03 | -0.06 | 0.05 | -0.02 | 1.43 | 1.40 | 1.45 | -0.01 | 0.02 | -0.01 | 0.871 | 0.820 | 157.91 | 16.6 |
| 19.5 | -0.01 | 0.12 | -0.08 | -0.08 | 0.01 | -0.05 | 1.43 | 1.45 | 1.35 | 0.02 | 0.12 | -0.06 | 0.843 | 0.835 | 165.13 | 17.8 |
| 20.0 | -0.01 | 0.02 | -0.21 | -0.08 | -0.01 | -0.03 | 1.27 | 1.35 | 1.27 | 0.00 | 0.02 | -0.04 | 0.785 | 0.827 | 167.67 | 19.0 |
| 20.5 | 0.02 | -0.09 | -0.08 | -0.08 | 0.08 | 0.02 | 1.21 | 1.42 | 1.20 | -0.08 | 0.05 | -0.06 | 0.784 | 0.815 | 169.27 | 18.6 |
| 21.0 | -0.04 | -0.16 | -0.06 | 0.05 | 0.02 | -0.01 | 1.09 | 1.20 | 1.07 | -0.14 | 0.06 | 0.00 | 0.720 | 0.778 | 165.65 | 19.2 |
| 21.5 | -0.01 | -0.10 | -0.03 | -0.01 | 0.01 | -0.03 | 0.98 | 1.00 | 0.88 | 0.06 | 0.04 | -0.03 | 0.675 | 0.708 | 154.23 | 18.4 |
| 22.0 | -0.01 | -0.07 | -0.03 | 0.00 | -0.02 | -0.08 | 0.95 | 0.82 | 0.91 | -0.06 | 0.03 | -0.04 | 0.656 | 0.682 | 152.11 | 18.4 |
| 22.5 | 0.00 | -0.01 | -0.04 | 0.00 | -0.03 | 0.00 | 0.88 | 0.80 | 0.81 | -0.01 | 0.02 | -0.04 | 0.637 | 0.651 | 148.43 | 17.9 |
| 23.0 | -0.09 | -0.04 | -0.06 | 0.02 | 0.02 | 0.00 | 0.84 | 0.77 | 0.77 | -0.05 | -0.01 | -0.02 | 0.606 | 0.655 | 152.62 | 19.4 |
| 23.5 | -0.08 | 0.00 | -0.12 | -0.02 | 0.03 | -0.02 | 0.71 | 0.76 | 0.71 | -0.01 | 0.03 | -0.02 | 0.576 | 0.631 | 150.41 | 20.3 |

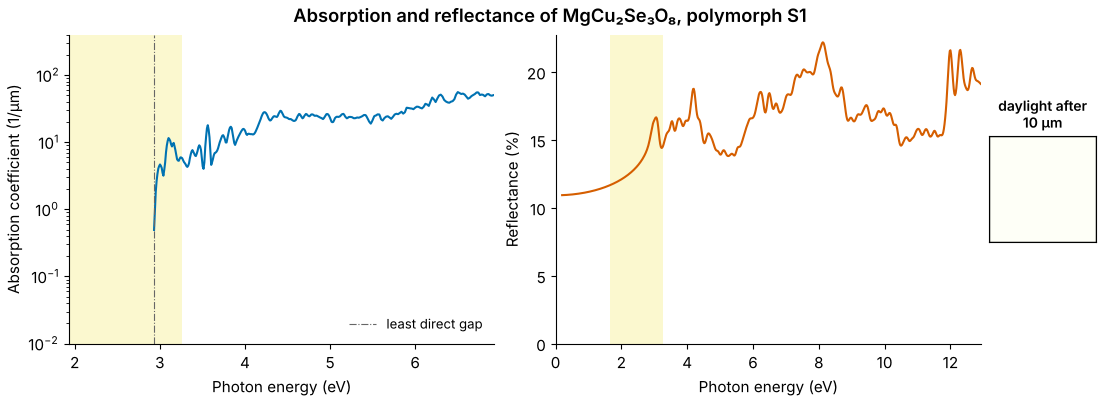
The absorption coefficient of the mean permittivity (left), and the reflectance face on as a mean over polarisations, smoothed by 0.05 eV (middle), moved up by 1.17 eV to HSE06's gap. Yellow marks the visible range. The square is the colour of daylight after 10 µm of the crystal, with no loss to reflection.

Daylight that has passed 10 µm of the crystal has the CIELAB coordinates L* 100, a* -2, b* 4, which is colourless. With no shift it has L* 0, a* 2, b* 1, which is black. Daylight and the eye are the CIE's standards, D65 and the observer of 1931. Excitons, which are left out, absorb below the gap, and so could colour it.

These are the most prominent peaks of the mean ε₂ between bands below 13 eV, after smoothing by 0.1 eV. The shares are those of the transitions within 0.25 eV of each, by the shells on which they start and end.

| Energy (eV) | ε₂ | Largest shares |
| --- | --- | --- |
| 4.32 | 2.43 | Cu d → Se p 31% and Cu d → O p 29% |
| 8.06 | 4.32 | O p → O p 25% and O p → Se p 25% |
| 11.96 | 3.36 | O p → O p 20% and O p → Se p 19% |

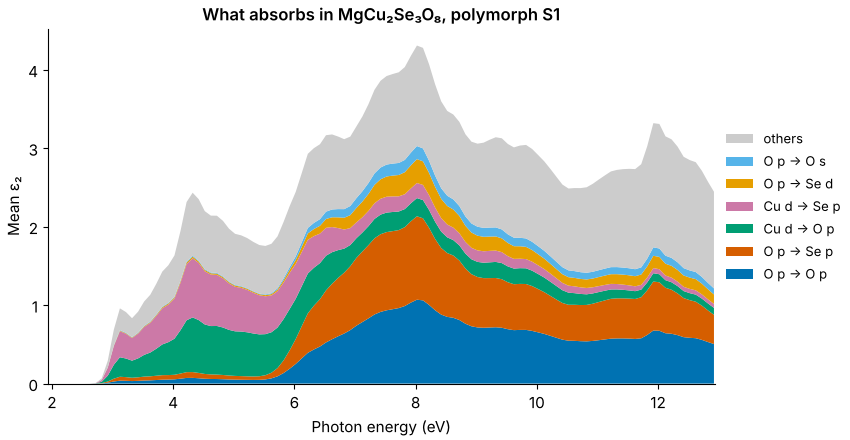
The mean ε₂, moved up by 1.17 eV to HSE06's gap, smoothed by 0.1 eV and split by the shells on which its transitions start and end. The shares are those at the coarser mesh's points, by the states' weights in the atoms' spheres.

#### Energy loss and films

A fast electron loses energy in proportion to −Im(1/ε), which peaks at a plasmon, where ε₁ passes through zero. A peak at which ε₁ stays far from zero comes from transitions between bands, and the main plasmon can lie above the range shown. Local fields, which are left out, move such peaks, and transitions above 30 eV count here only by their static part. The curve is highest near the end of its range, and isn't reliable there, since local fields can damp such a rise strongly and the calculated bands are running out.

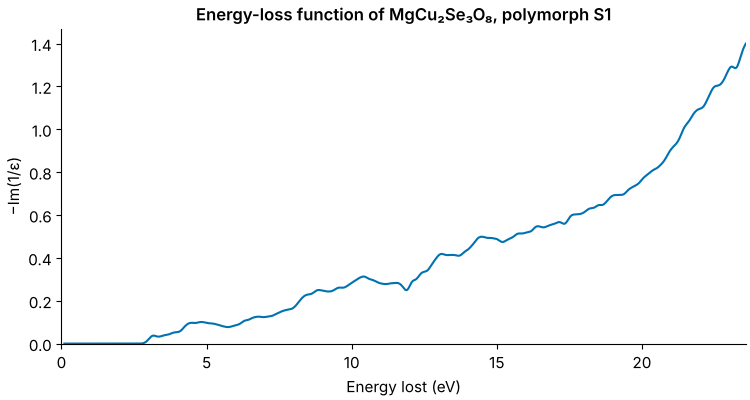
The loss function of the mean permittivity, as fast electrons would see it at small angles, moved up by 1.17 eV to HSE06's gap, smoothed by 0.1 eV.

A free-standing film of thickness d passes the share |(1 − r²) e^(iδ) / (1 − r² e^(2iδ))|² of the light, with r = (√ε − 1)/(√ε + 1) and δ = 2π √ε d/λ. The table gives it in %, for the mean permittivity.

| Wavelength (nm) | 50 nm | 200 nm | 1000 nm |
| --- | --- | --- | --- |
| 193 | 9.8 | 0.0 | 0.0 |
| 248 | 26.7 | 0.8 | 0.0 |
| 355 | 47.8 | 20.4 | 0.2 |
| 405 | 44.1 | 23.6 | 0.6 |
| 486 | 59.4 | 76.1 | 85.6 |
| 589 | 66.2 | 62.9 | 97.9 |
| 656 | 70.0 | 75.9 | 74.1 |
| 1064 | 84.8 | 78.4 | 81.2 |
| 1550 | 92.0 | 64.1 | 65.5 |
| 2500 | 96.7 | 71.8 | 66.3 |

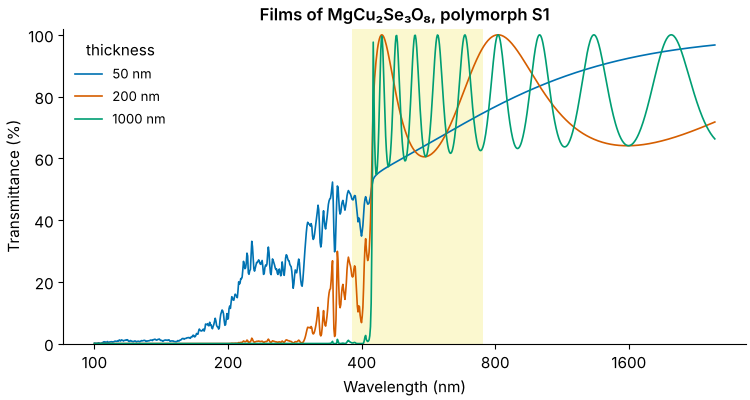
The transmittance of free-standing films of fine grains, with their interference fringes, moved up by 1.17 eV to HSE06's gap. Yellow marks the visible range.

#### Refractive index

Under the gap the principal indices are the roots of the tensor's eigenvalues, and the birefringence is the greatest less the least. The lattice's part, which lowers the index in the infrared, is left out.

| Wavelength (nm) | Least | Middle | Greatest | Mean | Birefringence |
| --- | --- | --- | --- | --- | --- |
| 486 | 2.047 | 2.131 | 2.259 | 2.146 | 0.213 |
| 589 | 1.990 | 2.074 | 2.168 | 2.077 | 0.178 |
| 656 | 1.972 | 2.055 | 2.141 | 2.056 | 0.169 |
| 1064 | 1.932 | 2.014 | 2.085 | 2.010 | 0.153 |
| 1550 | 1.921 | 2.003 | 2.070 | 1.998 | 0.149 |
| 2500 | 1.915 | 1.996 | 2.062 | 1.991 | 0.147 |
| 5000 | 1.912 | 1.994 | 2.058 | 1.988 | 0.146 |

The Abbe number is (n₅₈₉ − 1)/(n₄₈₆ − n₆₅₆) = 1.0773/0.08992 = 12. Infrared phonons and excitons, which are missing, would both lower it.

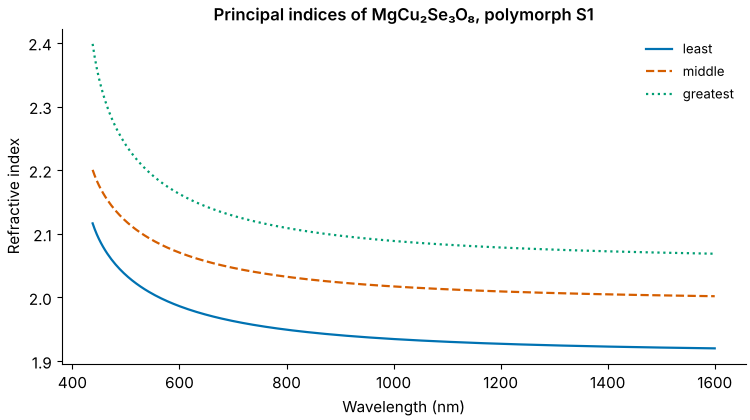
The three principal refractive indices where the crystal doesn't absorb by direct transitions, moved up by 1.17 eV to HSE06's gap. The lattice's part is left out.

Up to 2.20 eV the mean permittivity fits Sellmeier's form n² = 2.7705 + 1.1813 λ²/(λ² − 0.08254), with λ in µm, and misses by 3.7e-04 as a root mean square. From it come the group index, n − λ dn/dλ, and the dispersion of the group velocity, λ³/(2πc²) d²n/dλ². The lattice's part, which turns the dispersion negative in the infrared, is left out.

| Wavelength (nm) | Index | Group index | Dispersion (fs²/mm) |
| --- | --- | --- | --- |
| 589 | 2.079 | 2.311 | 1005 |
| 656 | 2.057 | 2.226 | 757 |
| 1064 | 2.011 | 2.061 | 309 |
| 1550 | 1.998 | 2.020 | 187 |
| 2500 | 1.992 | 2.000 | 109 |

#### Excitons

The gap is indirect, so this is the exciton between the two band edges, and not the one that light makes directly. The band structure's run gave the edges' curvatures along x, y and z, as inverse masses in units of the free electron's: 0.173, 0.026, 0.105 for holes and 0.310, 0.310, 0.037 for electrons. Their means are 0.101 and 0.219, so the reduced mass is μ = 1/(0.101 + 0.219) = 3.122. With the electronic permittivity ε = 3.95, the hydrogen model binds an exciton by 13.606 eV × μ/ε² = 2720 meV, at a radius of 0.529 Å × ε/μ = 0.7 Å. That radius is under 8 Å, the least at which the model is trusted here, so the number only says that the exciton is tightly bound.

#### As a solar absorber

A film of thickness d with a mirror behind it absorbs the share 1 − exp(−2αd) of each energy in the standard spectrum AM1.5G (ASTM G173, 1000 W/m²), which gives its short-circuit current J. Its dark current is taken as the emission of a perfect absorber with its gap of 2.9238 eV, without spin–orbit coupling, at 300 K: J₀ = 2πq (kT)³ (x² + 2x + 2) exp(−x)/(h³c²) = 2.72e-43 mA/cm², with q the electron's charge and x the gap over kT. So a weak edge lowers the current, and isn't allowed to raise the open-circuit voltage, V = kT ln(J/J₀ + 1)/q. The efficiency is the greatest power on the diode's curve, J × V × the fill factor, over the sunlight's. All the sunlight above the gap would give 2.3 mA/cm² and 5.6%, which is Shockley and Queisser's limit. Defects, reflection and transport are left out.

| Thickness (nm) | J (mA/cm²) | Share of the light above the gap (%) | V (V) | Fill factor | Efficiency (%) |
| --- | --- | --- | --- | --- | --- |
| 50 | 1.02 | 44 | 2.534 | 0.944 | 2.4 |
| 100 | 1.52 | 66 | 2.545 | 0.944 | 3.6 |
| 200 | 1.94 | 84 | 2.551 | 0.944 | 4.7 |
| 500 | 2.18 | 95 | 2.554 | 0.944 | 5.3 |
| 1000 | 2.23 | 97 | 2.555 | 0.944 | 5.4 |
| 2000 | 2.25 | 98 | 2.555 | 0.944 | 5.4 |
| 5000 | 2.25 | 98 | 2.555 | 0.944 | 5.4 |

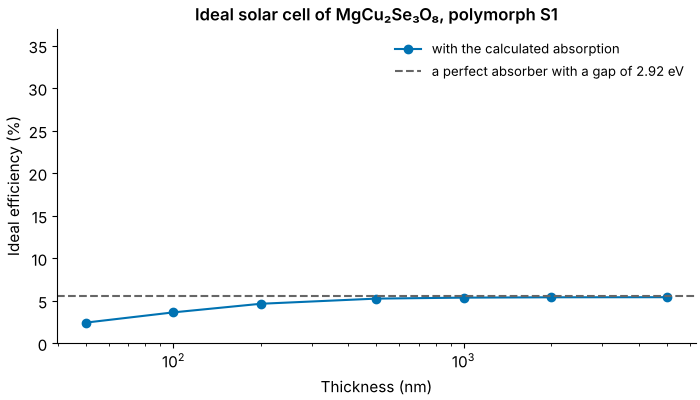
An ideal solar cell's efficiency against the film's thickness, with two passes of the light and a perfect absorber's dark current.

#### Error bars

Each value was found again from the coarser mesh's spectrum, and with the gap raised by its own error bar. Its error bar is the root of the sum of the two changes' squares. That covers the sampling of the Brillouin zone alone, and not along a₃, where both meshes have the same count. The last column has each value with r²SCAN+rVV10's own gap, and so shows how much it hangs on the functional. Neither covers excitons, local fields or the lattice's motion.

|  | Finer mesh | Coarser mesh | Gap raised by its error bar | ± | With no shift |
| --- | --- | --- | --- | --- | --- |
| Mean electronic permittivity after the shift | 3.951 | 3.950 | 3.951 | 0.002 | 4.525 |
| Least principal permittivity | 3.653 | 3.651 | 3.652 | 0.002 | 4.146 |
| Greatest principal permittivity | 4.230 | 4.229 | 4.230 | 0.002 | 4.904 |
| Mean index at 589 nm | 2.0773 | 2.0768 | 2.0771 | 0.0006 | – |
| Birefringence at 589 nm without local fields | 0.1780 | 0.1780 | 0.1780 | 0.0001 | – |
| Abbe number | 12.0 | 12.0 | 12.0 | 0.0 | – |
| Energy at which absorption first reaches 1 per µm (eV) | 2.942 | 2.942 | 2.944 | 0.001 | 1.780 |
| Absorption 0.5 eV above the least direct gap (1/µm) | 6.66 | 6.67 | 6.62 | 0.04 | 3.95 |
| Absorption 1 eV above the least direct gap (1/µm) | 12.70 | 12.16 | 12.67 | 0.54 | 8.45 |
| Ideal solar efficiency of a 500 nm film (%) | 5.26 | 5.23 | 5.24 | 0.04 | 26.42 |
| Ideal solar efficiency of a 2 µm film (%) | 5.42 | 5.42 | 5.39 | 0.03 | 27.58 |
| Solar limit of a perfect absorber with the same gap (%) | 5.55 | 5.55 | 5.53 | 0.02 | 28.10 |
| Reflectance at 589 nm (%) | 12.25 | 12.25 | 12.25 | 0.01 | 15.18 |

The error bar of HSE06's gaps is the 0.0015 eV between its two meshes, and covers the mesh alone.

#### Limits

The shift rests on HSE06. Another hybrid can give another gap, which the error bars don't cover.

The exciton's radius is too small for the hydrogen model, so its binding is only a rough size.

Local fields differ between the axes, so they can change the birefringence by far more than its error bar here. A self-consistent response to a field includes them, and this spectrum doesn't.



Further known sources of error: the limited number of empty bands.

## Carrier masses of MgCu2Se3O8 (S1)

The bands are VASP's, in r²SCAN, with a Hubbard U where the polymorph has one.

The values are those of state S1, which stands for the polymorph.

### The bands

The cell, in Å, is the one relaxed in r²SCAN+rVV10, with 56 atoms. Tensors below are in its Cartesian frame, directions in square brackets are the nearest short multiples of its vectors, within 8°, and k-points are fractions of its reciprocal vectors.

```
    8.1896     0.1551     0.0031
   -0.1190     8.3694     0.0412
   -1.2048    -1.9066    11.1027
```

The density was found in r²SCAN without spin–orbit coupling, in VASP, with plane waves to 500 eV on a 3×3×3 mesh. rVV10, which serves the forces, is left out.

VASP printed these iterations, with the energy, its change and the residuals:

```
       N       E                     dE             d eps       ncg     rms          rms(c)
DAV:   1    -0.526798573494E+03   -0.52680E+03   -0.12184E+01  7024   0.239E+01    0.120E+01
DAV:   2    -0.526426198134E+03    0.37238E+00   -0.10804E+01  7440   0.333E+01    0.877E+00
DAV:   3    -0.526006415207E+03    0.41978E+00   -0.24440E+00  8616   0.123E+01    0.184E+00
DAV:   4    -0.526023279643E+03   -0.16864E-01   -0.42320E-01  9120   0.426E+00    0.165E+00
DAV:   5    -0.526033387313E+03   -0.10108E-01   -0.12924E-01  9584   0.137E+00    0.954E-01
DAV:   6    -0.526033155702E+03    0.23161E-03   -0.24510E-02  8592   0.894E-01    0.368E-01
DAV:   7    -0.526033411863E+03   -0.25616E-03   -0.81140E-03  9176   0.594E-01    0.159E-01
DAV:   8    -0.526033435944E+03   -0.24081E-04   -0.22813E-03  7152   0.342E-01    0.610E-02
DAV:   9    -0.526033515385E+03   -0.79441E-04   -0.74430E-04  5936   0.112E-01    0.523E-02
DAV:  10    -0.526033527795E+03   -0.12410E-04   -0.10424E-04  4328   0.586E-02    0.204E-02
DAV:  11    -0.526033534319E+03   -0.65235E-05   -0.35617E-05  3920   0.324E-02
   1 F= -.52603353E+03 E0= -.52603353E+03  d E =-.655406E-16
```

Transport needs the bands' slopes within a few kT of each edge, which a uniform mesh smooths over where a valley is narrow. So the levels were found on a 6×6×4 mesh. No band bends sharply enough near an edge to need a finer spacing there. The mesh has 76 distinct k-points. 28 valence and 12 conduction bands come within 1.2 eV of the edges, and BoltzTraP2 fitted each by a Fourier series that reaches 91 Å in real space. The density, the levels and the fit took 4112 s on 16 CPUs (AMD EPYC).

These are the levels in eV that VASP returned at those k-points, beginning with the nearest to either edge. V1 is the highest valence level and C1 the lowest conduction level.

| k | V3 | V2 | V1 | C1 | C2 | C3 |
| --- | --- | --- | --- | --- | --- | --- |
| (0.5, 0.5, 0) | 3.7445 | 3.9020 | 3.9221 | 5.6642 | 5.8290 | 6.0444 |
| (0.333, 0.333, 0) | 3.7603 | 3.8844 | 3.9271 | 5.7183 | 5.8395 | 6.0015 |
| (0.333, 0.167, 0.25) | 3.8077 | 3.8696 | 3.9265 | 5.7619 | 5.8195 | 5.9861 |
| (0.333, 0.167, 0) | 3.7984 | 3.8757 | 3.9264 | 5.7558 | 5.8397 | 5.9813 |
| (0.5, 0.5, 0.25) | 3.7213 | 3.8948 | 3.9223 | 5.6694 | 5.8247 | 5.9966 |
| (0.333, 0.5, 0) | 3.7377 | 3.8901 | 3.9226 | 5.6848 | 5.8303 | 6.0311 |
| (0.5, 0.333, 0.25) | 3.7649 | 3.8912 | 3.9226 | 5.6832 | 5.8276 | 6.0275 |
| (0.5, 0.333, 0) | 3.7761 | 3.9013 | 3.9217 | 5.6848 | 5.8262 | 6.0130 |
| (0.5, 0.5, 0.5) | 3.6896 | 3.8901 | 3.9216 | 5.6778 | 5.8106 | 5.9857 |
| (0.333, 0.5, −0.25) | 3.7180 | 3.8853 | 3.9212 | 5.6880 | 5.8405 | 5.9939 |
| (0.333, 0, 0) | 3.8315 | 3.8680 | 3.9208 | 5.7570 | 5.8171 | 5.9837 |
| (0.333, 0, 0.25) | 3.8334 | 3.8647 | 3.9203 | 5.7512 | 5.8168 | 5.9859 |
| (0.333, 0.333, 0.25) | 3.7731 | 3.8831 | 3.9203 | 5.7215 | 5.8240 | 6.0231 |
| (0.5, 0.333, 0.5) | 3.7303 | 3.8872 | 3.9203 | 5.6896 | 5.8236 | 5.9898 |
| (0.5, 0.333, −0.25) | 3.7584 | 3.8965 | 3.9195 | 5.6910 | 5.8233 | 5.9850 |
| (0.333, 0.333, −0.25) | 3.7310 | 3.8864 | 3.9191 | 5.7251 | 5.8475 | 5.9882 |
| (0.333, −0.333, 0) | 3.7828 | 3.8932 | 3.9187 | 5.6820 | 5.8160 | 6.0503 |
| (0.333, −0.167, 0) | 3.8213 | 3.8851 | 3.9183 | 5.7129 | 5.8092 | 6.0113 |
| (0.5, 0.167, 0) | 3.8127 | 3.8943 | 3.9183 | 5.7325 | 5.8317 | 5.9779 |
| (0.167, 0.167, 0.25) | 3.8095 | 3.8573 | 3.9181 | 5.7684 | 5.8021 | 6.0102 |
| (0.5, 0.167, 0.25) | 3.8077 | 3.8859 | 3.9179 | 5.7359 | 5.8169 | 5.9925 |
| (0.333, −0.333, −0.25) | 3.7567 | 3.8862 | 3.9172 | 5.6786 | 5.8315 | 6.0172 |
| (0.167, 0, 0.25) | 3.8405 | 3.8486 | 3.9161 | 5.7387 | 5.7983 | 6.0078 |
| (0.5, 0, 0) | 3.8295 | 3.8835 | 3.9154 | 5.7609 | 5.8417 | 5.9714 |
| (0.333, 0.167, 0.5) | 3.7986 | 3.8762 | 3.9124 | 5.7684 | 5.8206 | 5.9984 |
| (0.333, −0.333, 0.5) | 3.7769 | 3.8852 | 3.9124 | 5.6851 | 5.8142 | 6.0015 |
| (0.167, 0.167, 0) | 3.7975 | 3.8649 | 3.9121 | 5.7711 | 5.8001 | 6.0054 |
| (0.333, 0.167, −0.25) | 3.7799 | 3.8849 | 3.9109 | 5.7625 | 5.8414 | 5.9920 |
| (0.167, 0.333, 0) | 3.7800 | 3.8686 | 3.9106 | 5.7563 | 5.8197 | 6.0170 |
| (0.333, 0.333, 0.5) | 3.7453 | 3.8856 | 3.9106 | 5.7276 | 5.8313 | 6.0096 |
| (0.333, 0.5, 0.5) | 3.7311 | 3.8886 | 3.9106 | 5.6965 | 5.8167 | 6.0021 |
| (0.333, −0.167, 0.25) | 3.8237 | 3.8887 | 3.9105 | 5.7110 | 5.8079 | 5.9976 |
| (0.5, 0.167, 0.5) | 3.7886 | 3.8845 | 3.9099 | 5.7306 | 5.8271 | 6.0002 |
| (0.167, 0, 0) | 3.8262 | 3.8583 | 3.9097 | 5.7418 | 5.7947 | 6.0089 |
| (0.167, −0.167, 0.25) | 3.8387 | 3.8587 | 3.9096 | 5.7168 | 5.7945 | 6.0255 |
| (0.167, −0.167, 0) | 3.8232 | 3.8562 | 3.9093 | 5.7155 | 5.7985 | 6.0376 |
| (0.167, 0.333, 0.25) | 3.7880 | 3.8661 | 3.9089 | 5.7610 | 5.8089 | 6.0343 |
| (0.333, −0.333, 0.25) | 3.7895 | 3.8968 | 3.9089 | 5.6889 | 5.8000 | 6.0201 |
| (0.167, 0, 0.5) | 3.8368 | 3.8567 | 3.9088 | 5.7410 | 5.8074 | 6.0197 |
| (0.333, 0.5, 0.25) | 3.7497 | 3.8970 | 3.9080 | 5.6917 | 5.8118 | 6.0269 |
| (0.333, −0.167, −0.25) | 3.8022 | 3.8865 | 3.9076 | 5.7103 | 5.8162 | 6.0288 |
| (0.5, 0.167, −0.25) | 3.8042 | 3.8961 | 3.9075 | 5.7297 | 5.8394 | 5.9792 |
| (0.5, 0, 0.25) | 3.8256 | 3.8836 | 3.9071 | 5.7677 | 5.8248 | 5.9700 |
| (0.167, −0.333, 0.25) | 3.8108 | 3.8588 | 3.9069 | 5.7181 | 5.7959 | 6.0536 |
| (0.167, −0.333, 0) | 3.7938 | 3.8659 | 3.9065 | 5.7148 | 5.8050 | 6.0461 |
| (0.167, 0.5, 0) | 3.7799 | 3.8706 | 3.9062 | 5.7312 | 5.8162 | 6.0322 |
| (0.167, 0.167, 0.5) | 3.8120 | 3.8652 | 3.9061 | 5.7801 | 5.8017 | 6.0224 |
| (0, 0, 0.5) | 3.8373 | 3.8520 | 3.9055 | 5.7353 | 5.8045 | 6.0307 |
| (0.333, 0, 0.5) | 3.8229 | 3.8755 | 3.9051 | 5.7605 | 5.8087 | 5.9879 |
| (0.333, 0, −0.25) | 3.8169 | 3.8813 | 3.9032 | 5.7687 | 5.8063 | 5.9906 |
| (0.167, 0.5, 0.25) | 3.7749 | 3.8675 | 3.9020 | 5.7359 | 5.8039 | 6.0555 |
| (0.333, −0.167, 0.5) | 3.8158 | 3.8895 | 3.8995 | 5.7076 | 5.8162 | 6.0136 |
| (0.167, 0.5, −0.25) | 3.7866 | 3.8722 | 3.8981 | 5.7356 | 5.8296 | 6.0180 |
| (0.167, −0.333, 0.5) | 3.8202 | 3.8663 | 3.8974 | 5.7180 | 5.8122 | 6.0338 |
| (0.167, −0.167, 0.5) | 3.8404 | 3.8698 | 3.8973 | 5.7164 | 5.8078 | 6.0300 |
| (0.167, 0.333, −0.25) | 3.7668 | 3.8753 | 3.8971 | 5.7663 | 5.8247 | 6.0184 |
| (0, 0.167, 0.5) | 3.8302 | 3.8606 | 3.8966 | 5.7474 | 5.8039 | 6.0375 |
| (0.167, 0.167, −0.25) | 3.7880 | 3.8782 | 3.8947 | 5.7844 | 5.7982 | 6.0165 |
| (0.5, 0, 0.5) | 3.8117 | 3.8891 | 3.8940 | 5.7803 | 5.8020 | 5.9660 |
| (0.167, 0, −0.25) | 3.8207 | 3.8767 | 3.8933 | 5.7440 | 5.8037 | 6.0214 |
| (0, 0, 0.25) | 3.8332 | 3.8651 | 3.8930 | 5.7335 | 5.7975 | 6.0237 |
| (0.167, −0.333, −0.25) | 3.8158 | 3.8748 | 3.8929 | 5.7148 | 5.8220 | 6.0274 |
| (0, 0.167, 0.25) | 3.8397 | 3.8562 | 3.8920 | 5.7459 | 5.7984 | 6.0343 |
| (0.167, 0.5, 0.5) | 3.7824 | 3.8712 | 3.8919 | 5.7400 | 5.8165 | 6.0385 |
| (0.167, 0.333, 0.5) | 3.7789 | 3.8769 | 3.8903 | 5.7712 | 5.8126 | 6.0406 |
| (0, 0.5, 0.5) | 3.8134 | 3.8333 | 3.8892 | 5.7751 | 5.7995 | 6.0619 |
| (0.167, −0.167, −0.25) | 3.8329 | 3.8771 | 3.8884 | 5.7151 | 5.8120 | 6.0428 |
| (0, 0.333, 0.5) | 3.8207 | 3.8508 | 3.8881 | 5.7679 | 5.8009 | 6.0526 |
| (0, 0.333, −0.25) | 3.8119 | 3.8488 | 3.8865 | 5.7657 | 5.7935 | 6.0465 |
| (0, 0.167, −0.25) | 3.8211 | 3.8652 | 3.8861 | 5.7461 | 5.7946 | 6.0312 |
| (0, 0.5, 0.25) | 3.8281 | 3.8436 | 3.8848 | 5.7724 | 5.7938 | 6.0469 |
| (0, 0.333, 0.25) | 3.8364 | 3.8544 | 3.8839 | 5.7678 | 5.7937 | 6.0418 |
| (0, 0, 0) | 3.8144 | 3.8699 | 3.8808 | 5.7319 | 5.7902 | 6.0180 |
| (0, 0.167, 0) | 3.8245 | 3.8673 | 3.8796 | 5.7452 | 5.7885 | 6.0285 |
| (0, 0.333, 0) | 3.8329 | 3.8624 | 3.8758 | 5.7665 | 5.7851 | 6.0386 |
| (0, 0.5, 0) | 3.8360 | 3.8621 | 3.8722 | 5.7697 | 5.7876 | 6.0402 |

BoltzTraP2 returned 3.9298 eV for the valence band's top and 5.6642 eV for the conduction band's bottom. Their difference is a gap of 1.734 eV, against 1.752 eV in the run that relaxed the cell, which had rVV10 and other settings. A semilocal gap is too narrow, and a hybrid functional widens it by mixing in exact exchange. In separate runs in our DFT code, the dielectric-dependent hybrid of r²SCAN made this state's gap 2.054 eV wider than r²SCAN did, so for transport the two sides were moved that much further apart. That matters only for carriers that heat excites across it, and leaves the masses as they are.

A series can swing between its points, so 40 further k-points beside the edges were calculated and kept out of the fit:

| k | V1 calculated | V1 fitted | C1 calculated | C1 fitted |
| --- | --- | --- | --- | --- |
| (0.322, 0.159, 0.007) | 3.9263 | 3.9268 | 5.7582 | 5.7584 |
| (0.325, 0.185, −0.039) | 3.9251 | 3.9251 | 5.7545 | 5.7547 |
| (0.365, 0.12, −0.024) | 3.9236 | 3.9225 | 5.7593 | 5.7588 |
| (0.392, 0.205, −0.102) | 3.9225 | 3.9207 | 5.7399 | 5.7390 |
| (0.322, 0.159, 0.257) | 3.9264 | 3.9265 | 5.7643 | 5.7642 |
| (0.325, 0.185, 0.211) | 3.9276 | 3.9281 | 5.7578 | 5.7588 |
| (0.365, 0.12, 0.226) | 3.9257 | 3.9251 | 5.7645 | 5.7625 |
| (0.392, 0.205, 0.148) | 3.9274 | 3.9269 | 5.7418 | 5.7418 |
| (0.322, 0.326, 0.007) | 3.9269 | 3.9273 | 5.7229 | 5.7230 |
| (0.325, 0.352, −0.039) | 3.9263 | 3.9266 | 5.7163 | 5.7160 |
| (0.365, 0.286, −0.024) | 3.9274 | 3.9267 | 5.7235 | 5.7234 |
| (0.392, 0.371, −0.102) | 3.9263 | 3.9257 | 5.6967 | 5.6967 |
| (0.322, 0.493, 0.007) | 3.9223 | 3.9225 | 5.6886 | 5.6884 |
| (0.325, −0.481, −0.039) | 3.9225 | 3.9230 | 5.6843 | 5.6841 |
| (0.365, 0.453, −0.024) | 3.9251 | 3.9247 | 5.6843 | 5.6845 |
| (0.392, −0.462, −0.102) | 3.9243 | 3.9242 | 5.6702 | 5.6707 |
| (0.322, −0.341, 0.007) | 3.9186 | 3.9186 | 5.6829 | 5.6828 |
| (0.325, −0.315, −0.039) | 3.9188 | 3.9191 | 5.6837 | 5.6833 |
| (0.365, −0.38, −0.024) | 3.9202 | 3.9203 | 5.6747 | 5.6751 |
| (0.392, −0.295, −0.102) | 3.9193 | 3.9203 | 5.6829 | 5.6829 |
| (0.322, −0.341, −0.243) | 3.9167 | 3.9166 | 5.6796 | 5.6794 |
| (0.325, −0.315, −0.289) | 3.9148 | 3.9142 | 5.6812 | 5.6808 |
| (0.365, −0.38, −0.274) | 3.9208 | 3.9211 | 5.6737 | 5.6745 |
| (0.392, −0.295, −0.352) | 3.9178 | 3.9172 | 5.6815 | 5.6816 |
| (0.488, 0.326, 0.257) | 3.9225 | 3.9225 | 5.6868 | 5.6868 |
| (0.491, 0.352, 0.211) | 3.9228 | 3.9227 | 5.6804 | 5.6802 |
| (−0.468, 0.286, 0.226) | 3.9213 | 3.9219 | 5.6898 | 5.6901 |
| (−0.441, 0.371, 0.148) | 3.9227 | 3.9230 | 5.6710 | 5.6712 |
| (0.488, 0.493, 0.007) | 3.9222 | 3.9221 | 5.6645 | 5.6644 |
| (0.491, −0.481, −0.039) | 3.9223 | 3.9222 | 5.6644 | 5.6644 |
| (−0.468, 0.453, −0.024) | 3.9212 | 3.9213 | 5.6658 | 5.6660 |
| (−0.441, −0.462, −0.102) | 3.9212 | 3.9207 | 5.6706 | 5.6706 |
| (0.488, 0.493, 0.257) | 3.9216 | 3.9215 | 5.6698 | 5.6698 |
| (0.491, −0.481, 0.211) | 3.9216 | 3.9216 | 5.6689 | 5.6690 |
| (−0.468, 0.453, 0.226) | 3.9238 | 3.9239 | 5.6672 | 5.6673 |
| (−0.441, −0.462, 0.148) | 3.9250 | 3.9248 | 5.6719 | 5.6722 |
| (0.488, 0.493, −0.493) | 3.9216 | 3.9216 | 5.6781 | 5.6780 |
| (0.491, −0.481, 0.461) | 3.9215 | 3.9215 | 5.6779 | 5.6778 |
| (−0.468, 0.453, 0.476) | 3.9216 | 3.9217 | 5.6773 | 5.6777 |
| (−0.441, −0.462, 0.398) | 3.9217 | 3.9221 | 5.6816 | 5.6815 |

Over all the bands, weighted by how near each level is to its edge, the root mean square miss is 0.8 meV. The series overshoots the calculated edges by 3 meV at most.

### Valleys and band edges

A valley is a minimum of a band's distance from the gap. Minima with a barrier of under 15 meV between them count as one valley, which is placed at a point of symmetry if it holds one, and its depth is that of its lowest point. These lie within 0.3 eV of their edge. Copies are those that symmetry makes, less any that are joined in that way, and more copies or bands hold more carriers at the same energy.

| Carriers | k | Depth (eV) | Copies | Bands |
| --- | --- | --- | --- | --- |
| holes | (0.5, 0.5, 0) | 0.000 | 1 | 1 |
| holes | (0.5, 0.5, 0) | 0.026 | 1 | 1 |
| holes | (0, 0, 0) | 0.117 | 1 | 1 |
| holes | (0, 0, 0) | 0.248 | 1 | 1 |
| electrons | (0.5, 0.5, 0) | 0.000 | 1 | 1 |
| electrons | (0, 0.5, 0) | 0.121 | 1 | 1 |

The highest valence band is 0.05 eV wide among the calculated points, and the lowest conduction band 0.12 eV.

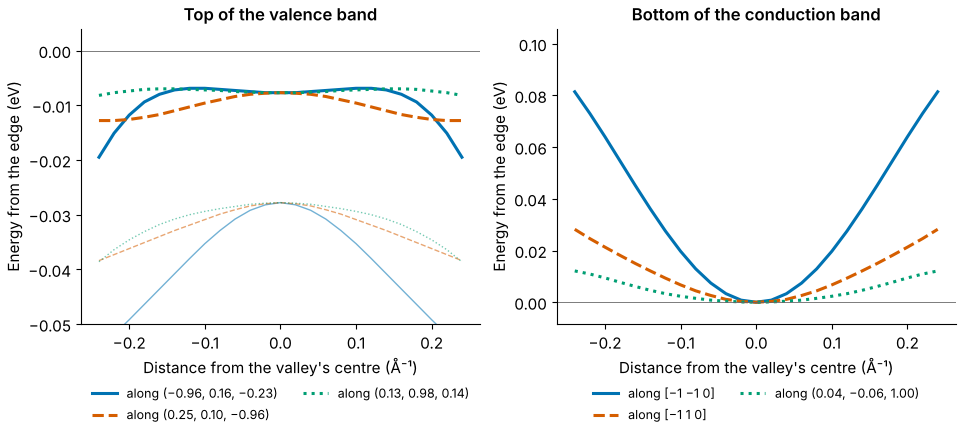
The interpolated bands of MgCu2Se3O8 (S1) near each edge, in r²SCAN, along the three principal axes of that side's conductivity. Thick lines are the band at the edge, and thin ones any of the next three that come into view. The two panels have their own scales.

The band at the holes' edge, in eV from that edge, through k = (0.5, 0.5, 0):

| Distance (Å⁻¹) | Along (−0.96, 0.16, −0.23) | Along (0.25, 0.10, −0.96) | Along (0.13, 0.98, 0.14) |
| --- | --- | --- | --- |
| −0.24 | −0.0195 | −0.0128 | −0.0082 |
| −0.22 | −0.0151 | −0.0128 | −0.0077 |
| −0.20 | −0.0118 | −0.0126 | −0.0074 |
| −0.18 | −0.0094 | −0.0122 | −0.0071 |
| −0.16 | −0.0080 | −0.0117 | −0.0070 |
| −0.14 | −0.0072 | −0.0110 | −0.0070 |
| −0.12 | −0.0069 | −0.0103 | −0.0071 |
| −0.10 | −0.0069 | −0.0096 | −0.0072 |
| −0.08 | −0.0071 | −0.0090 | −0.0073 |
| −0.06 | −0.0073 | −0.0084 | −0.0075 |
| −0.04 | −0.0075 | −0.0080 | −0.0076 |
| −0.02 | −0.0077 | −0.0078 | −0.0077 |
| 0.00 | −0.0077 | −0.0077 | −0.0077 |
| 0.02 | −0.0077 | −0.0078 | −0.0077 |
| 0.04 | −0.0075 | −0.0080 | −0.0076 |
| 0.06 | −0.0073 | −0.0084 | −0.0075 |
| 0.08 | −0.0071 | −0.0090 | −0.0073 |
| 0.10 | −0.0069 | −0.0096 | −0.0072 |
| 0.12 | −0.0069 | −0.0103 | −0.0071 |
| 0.14 | −0.0072 | −0.0110 | −0.0070 |
| 0.16 | −0.0080 | −0.0117 | −0.0070 |
| 0.18 | −0.0094 | −0.0122 | −0.0071 |
| 0.20 | −0.0118 | −0.0126 | −0.0074 |
| 0.22 | −0.0151 | −0.0128 | −0.0077 |
| 0.24 | −0.0195 | −0.0128 | −0.0082 |

Its rise is its mean move away from the gap at ±0.04 Å⁻¹, and a parabola has m/mₑ = 3.81 eV Å² × k² over that rise. These masses are the fitted series' at this one point, and the next section's average over all the warm carriers. A rise that is smaller than the fit's miss of 0.8 meV gives only a rough one.

| Along | Rise (meV) | Mass (mₑ) |
| --- | --- | --- |
| (−0.96, 0.16, −0.23) | −0.20 | flat |
| (0.25, 0.10, −0.96) | 0.30 | 20 |
| (0.13, 0.98, 0.14) | −0.10 | flat |

The band at the electrons' edge, in eV from that edge, through k = (0.5, 0.5, 0):

| Distance (Å⁻¹) | Along [−1 −1 0] | Along [−1 1 0] | Along (0.04, −0.06, 1.00) |
| --- | --- | --- | --- |
| −0.24 | 0.0814 | 0.0282 | 0.0121 |
| −0.22 | 0.0730 | 0.0246 | 0.0109 |
| −0.20 | 0.0640 | 0.0213 | 0.0094 |
| −0.18 | 0.0546 | 0.0181 | 0.0077 |
| −0.16 | 0.0452 | 0.0150 | 0.0061 |
| −0.14 | 0.0361 | 0.0121 | 0.0046 |
| −0.12 | 0.0275 | 0.0093 | 0.0033 |
| −0.10 | 0.0197 | 0.0067 | 0.0023 |
| −0.08 | 0.0129 | 0.0044 | 0.0015 |
| −0.06 | 0.0074 | 0.0026 | 0.0008 |
| −0.04 | 0.0033 | 0.0011 | 0.0004 |
| −0.02 | 0.0008 | 0.0003 | 0.0001 |
| 0.00 | 0.0000 | 0.0000 | 0.0000 |
| 0.02 | 0.0008 | 0.0003 | 0.0001 |
| 0.04 | 0.0033 | 0.0011 | 0.0004 |
| 0.06 | 0.0074 | 0.0026 | 0.0008 |
| 0.08 | 0.0129 | 0.0044 | 0.0015 |
| 0.10 | 0.0197 | 0.0067 | 0.0023 |
| 0.12 | 0.0275 | 0.0093 | 0.0033 |
| 0.14 | 0.0361 | 0.0121 | 0.0046 |
| 0.16 | 0.0452 | 0.0150 | 0.0061 |
| 0.18 | 0.0546 | 0.0181 | 0.0077 |
| 0.20 | 0.0640 | 0.0213 | 0.0094 |
| 0.22 | 0.0730 | 0.0246 | 0.0109 |
| 0.24 | 0.0814 | 0.0282 | 0.0121 |

Its rises and masses are found in the same way. A rise that is smaller than the fit's miss gives only a rough mass.

| Along | Rise (meV) | Mass (mₑ) |
| --- | --- | --- |
| [−1 −1 0] | 3.30 | 1.8 |
| [−1 1 0] | 1.10 | 5.5 |
| (0.04, −0.06, 1.00) | 0.40 | 15 |

### Effective masses

The mass that counts for conduction averages over every valley and band that the carriers occupy. With one time τ between collisions, σ = ne²τ/m, so the calculated σ/τ and n give the tensor 1/m without any knowledge of τ.

For holes at 300 K, BoltzTraP2 returned these densities and conductivities, with σ/τ in 10¹⁶ S/(m s):

| Fermi level into the band (eV) | Holes per cm³ | xx | xy | xz | yy | yz | zz |
| --- | --- | --- | --- | --- | --- | --- | --- |
| −0.300 | 1.45×10¹⁶ | 0.0027 | −0.0003 | 0.0004 | 0.0007 | −0.0001 | 0.0009 |
| −0.280 | 3.13×10¹⁶ | 0.0058 | −0.0007 | 0.0010 | 0.0015 | −0.0002 | 0.0021 |
| −0.260 | 6.79×10¹⁶ | 0.0126 | −0.0016 | 0.0021 | 0.0032 | −0.0005 | 0.0045 |
| −0.240 | 1.47×10¹⁷ | 0.0274 | −0.0034 | 0.0045 | 0.0070 | −0.0011 | 0.0097 |
| −0.220 | 3.19×10¹⁷ | 0.0593 | −0.0074 | 0.0097 | 0.0152 | −0.0023 | 0.0209 |
| −0.200 | 6.92×10¹⁷ | 0.1286 | −0.0160 | 0.0211 | 0.0330 | −0.0049 | 0.0453 |
| −0.180 | 1.50×10¹⁸ | 0.2787 | −0.0347 | 0.0456 | 0.0715 | −0.0107 | 0.0983 |
| −0.160 | 3.25×10¹⁸ | 0.6036 | −0.0750 | 0.0988 | 0.1550 | −0.0232 | 0.2128 |
| −0.140 | 7.03×10¹⁸ | 1.3062 | −0.1624 | 0.2138 | 0.3354 | −0.0501 | 0.4603 |
| −0.120 | 1.52×10¹⁹ | 2.8216 | −0.3504 | 0.4618 | 0.7245 | −0.1082 | 0.9935 |
| −0.100 | 3.28×10¹⁹ | 6.0702 | −0.7526 | 0.9933 | 1.5592 | −0.2327 | 2.1338 |
| −0.080 | 7.03×10¹⁹ | 12.9474 | −1.5993 | 2.1177 | 3.3279 | −0.4957 | 4.5351 |

Between those rows, the 1.0×10¹⁷ holes per cm³ of a net doping of 10¹⁷ have this σ/τ, in the same unit:

```
    0.018597    -0.002313     0.003044
   -0.002313     0.004774    -0.000714
    0.003044    -0.000714     0.006558
```

Dividing by ne²/mₑ = 0.2818, also in that unit, gives 1/m in 1/mₑ:

```
    0.06600    -0.00821     0.01080
   -0.00821     0.01694    -0.00253
    0.01080    -0.00253     0.02327
```

Its principal masses are 14 along (0.96, −0.16, 0.23), over 30 along (−0.25, −0.10, 0.96) and over 30 along (0.13, 0.98, 0.14). The conductivity mass of grains side by side is their harmonic mean, 28.2 mₑ. The Fermi level lies 0.250 eV from the edge, inside the gap, where one parabolic band of free electrons would hold 1.58×10¹⁵ per cm³. The density-of-states mass is therefore (1.00×10¹⁷/1.58×10¹⁵)^(2/3) = 15.9 mₑ.

With four different tenths of the k-points left out of the fit, though never the two at the edges, the conductivity mass is 28.80, 29.33, 28.41 and 29.58. Its largest change, 1.3 mₑ, is taken as the error from the sampling.

For electrons at 300 K, BoltzTraP2 returned these densities and conductivities, with σ/τ in 10¹⁶ S/(m s):

| Fermi level into the band (eV) | Electrons per cm³ | xx | xy | xz | yy | yz | zz |
| --- | --- | --- | --- | --- | --- | --- | --- |
| −0.270 | 1.13×10¹⁶ | 0.0067 | 0.0044 | 0.0000 | 0.0067 | 0.0002 | 0.0003 |
| −0.250 | 2.44×10¹⁶ | 0.0145 | 0.0096 | 0.0000 | 0.0145 | 0.0004 | 0.0006 |
| −0.230 | 5.30×10¹⁶ | 0.0313 | 0.0209 | −0.0001 | 0.0313 | 0.0008 | 0.0013 |
| −0.210 | 1.15×10¹⁷ | 0.0679 | 0.0453 | −0.0002 | 0.0679 | 0.0018 | 0.0028 |
| −0.190 | 2.49×10¹⁷ | 0.1472 | 0.0982 | −0.0004 | 0.1472 | 0.0039 | 0.0061 |
| −0.170 | 5.39×10¹⁷ | 0.3189 | 0.2127 | −0.0009 | 0.3189 | 0.0085 | 0.0132 |
| −0.150 | 1.17×10¹⁸ | 0.6907 | 0.4607 | −0.0020 | 0.6906 | 0.0184 | 0.0285 |
| −0.130 | 2.53×10¹⁸ | 1.4947 | 0.9970 | −0.0043 | 1.4945 | 0.0397 | 0.0616 |
| −0.110 | 5.47×10¹⁸ | 3.2279 | 2.1536 | −0.0091 | 3.2276 | 0.0856 | 0.1327 |
| −0.090 | 1.18×10¹⁹ | 6.9412 | 4.6333 | −0.0189 | 6.9411 | 0.1830 | 0.2839 |
| −0.070 | 2.52×10¹⁹ | 14.7915 | 9.8836 | −0.0374 | 14.7938 | 0.3857 | 0.5982 |
| −0.050 | 5.32×10¹⁹ | 30.9393 | 20.7181 | −0.0663 | 30.9547 | 0.7882 | 1.2229 |

Between those rows, the 1.0×10¹⁷ electrons per cm³ of a net doping of 10¹⁷ have this σ/τ, in the same unit:

```
    0.059127     0.039431    -0.000171
    0.039431     0.059117     0.001575
   -0.000171     0.001575     0.002442
```

Dividing by ne²/mₑ = 0.2818, also in that unit, gives 1/m in 1/mₑ:

```
    0.20982     0.13993    -0.00061
    0.13993     0.20979     0.00559
   -0.00061     0.00559     0.00867
```

Its principal masses are 2.9 along [1 1 0], 14 along [1 −1 0] and over 30 along (0.04, −0.06, 1.00). The conductivity mass of grains side by side is their harmonic mean, 7.00 mₑ. The Fermi level lies 0.214 eV from the edge, inside the gap, where one parabolic band of free electrons would hold 6.48×10¹⁵ per cm³. The density-of-states mass is therefore (1.00×10¹⁷/6.48×10¹⁵)^(2/3) = 6.20 mₑ.

With four different tenths of the k-points left out of the fit, though never the two at the edges, the conductivity mass is 6.975, 7.004, 6.996 and 7.039. Its largest change, 0.034 mₑ, is taken as the error from the sampling. BoltzTraP2's four fits and sums, for both carriers, took 15 s on 4 CPUs (AMD EPYC).

Hotter carriers reach further from the edge, where a band is no longer a parabola and other valleys begin:

| Carriers | T (K) | Lightest | Middle | Heaviest | Conductivity mass | Density-of-states mass |
| --- | --- | --- | --- | --- | --- | --- |
| holes | 300 | 14.3 | over 30 | over 30 | 28.2 | 15.9 |
| holes | 600 | 21.9 | over 30 | over 30 | over 30 | 12.1 |
| holes | 900 | 27.4 | over 30 | over 30 | over 30 | 10.0 |
| electrons | 300 | 2.86 | 14.2 | over 30 | 7.00 | 6.20 |
| electrons | 600 | 5.28 | 28.2 | over 30 | 13.0 | 5.83 |
| electrons | 900 | 8.43 | over 30 | over 30 | 20.5 | 5.35 |

### The undoped crystal

A band holds carriers as N = 2(m kT/2πħ²)^(3/2) levels at its edge would, with m the density-of-states mass above. Heat then excites nᵢ = √(N_c N_v) exp(−E_g/2kT) of each kind. The gap is 1.734 + 2.054 = 3.788 eV, with the correction from the dielectric-dependent hybrid of r²SCAN, and is kept at its value for atoms at rest. Hybrids differ in how much exact exchange they mix in, and so in the gap. In the calculation of this polymorph's optics, HSE06 widens it by 2.924 − 1.752 = 1.172 eV. That would multiply nᵢ at 300 K by exp((2.054 − 1.172) eV/2kT), which is about 2.6×10⁷, and shows how uncertain nᵢ is.

| T (K) | N_c (per cm³) | N_v (per cm³) | E_g/2kT | nᵢ (per cm³) | Fermi level above the valence top (eV) |
| --- | --- | --- | --- | --- | --- |
| 300 | 3.87×10²⁰ | 1.58×10²¹ | 73.27 | 1.18×10⁻¹¹ | 1.912 |
| 600 | 9.98×10²⁰ | 3.00×10²¹ | 36.64 | 2.12×10⁵ | 1.923 |
| 900 | 1.61×10²¹ | 4.13×10²¹ | 24.42 | 6.38×10¹⁰ | 1.931 |

### Limits

A mass's error bar is its largest change when a tenth of the k-points is left out of the fit. That covers the sampling alone, and not the functional or the model. Two of the holes' bands meet within 0.1 eV of the edge. The series rounds such a crossing, which can move the mass by more than its error bar. Spin–orbit coupling is left out of S1, though heavy elements make up much of a band edge in the run that relaxed the cell, so that side's mass is uncertain. No Boltzmann mobility is given for holes. The holes' conductivity mass is over 3 electron masses, so they would go only about an atomic spacing between collisions, and band transport doesn't describe them. No Boltzmann mobility is given for electrons. The electrons' conductivity mass is over 3 electron masses, so they would go only about an atomic spacing between collisions, and band transport doesn't describe them. Whether the crystal can be doped is a question for its defects.

## Thermoelectric transport in MgCu2Se3O8 (S1)

The bands are VASP's, in r²SCAN, with a Hubbard U where the polymorph has one.

The values are those of state S1, which stands for the polymorph. The bands, and any rates of scattering, are those of the calculation of the carriers.

### From the bands alone

The Seebeck coefficient S is the mean entropy that a carrier takes with it, over its charge. It depends on how the time between collisions changes with energy, and not on its size, so with few carriers, all of one kind, the bands nearly settle it. Rigid bands are filled to each doping. Two simple models show how much it hangs on the scattering: one time for all carriers, and a rate in proportion to the density of states, as sound waves give. σ/τ is the conductivity for each second of that one time. A mean S is tr(σS)/tr σ, in which each direction counts by its conductivity, so off-diagonal terms can put it outside the three entries shown. The second model's rate can turn the sign of S, which is that model's doing and no prediction. Where heat excites about as many carriers as the doping gives, electrons and holes cancel in S, which then hangs on the gap and on the ratio of their times.

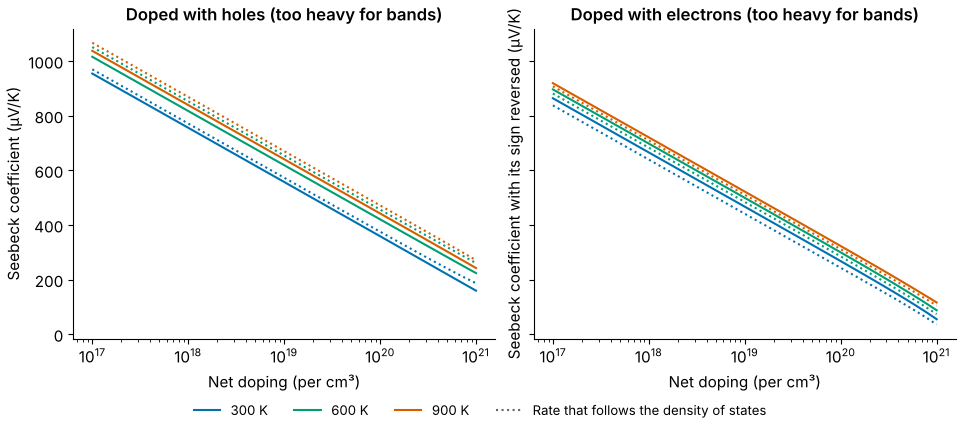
The Seebeck coefficient of MgCu2Se3O8 (S1) from its bands alone, for grains side by side. Solid lines give every carrier the same time between collisions, and dotted ones a rate of scattering in proportion to the density of states. Where the carriers are too heavy for bands, the values are only formal.

With holes, which are too heavy for band transport, so that these are formal values, BoltzTraP2's sums give the following, with S in μV/K:

| T (K) | Net doping per cm³ | Fermi level into the band (eV) | S xx | S yy | S zz | Mean S | Mean S in the second model | σ/τ (S/(m s)) |
| --- | --- | --- | --- | --- | --- | --- | --- | --- |
| 300 | 10¹⁷ | −0.250 | +953 | +994 | +932 | +954 | +970 | 9.98×10¹³ |
| 300 | 3×10¹⁷ | −0.222 | +859 | +899 | +838 | +860 | +875 | 2.99×10¹⁴ |
| 300 | 10¹⁸ | −0.190 | +755 | +795 | +734 | +756 | +771 | 9.98×10¹⁴ |
| 300 | 3×10¹⁸ | −0.162 | +660 | +701 | +639 | +661 | +677 | 2.99×10¹⁵ |
| 300 | 10¹⁹ | −0.131 | +556 | +597 | +536 | +557 | +573 | 9.96×10¹⁵ |
| 300 | 3×10¹⁹ | −0.102 | +462 | +503 | +441 | +463 | +479 | 2.98×10¹⁶ |
| 300 | 10²⁰ | −0.071 | +357 | +400 | +337 | +359 | +376 | 9.82×10¹⁶ |
| 300 | 3×10²⁰ | −0.041 | +261 | +308 | +241 | +264 | +283 | 2.85×10¹⁷ |
| 300 | 10²¹ | −0.004 | +153 | +216 | +136 | +160 | +187 | 8.43×10¹⁷ |
| 600 | 10¹⁷ | −0.533 | +992 | +1076 | +1000 | +1016 | +1051 | 7.15×10¹³ |
| 600 | 3×10¹⁷ | −0.476 | +897 | +981 | +906 | +921 | +957 | 2.14×10¹⁴ |
| 600 | 10¹⁸ | −0.414 | +793 | +877 | +802 | +817 | +853 | 7.15×10¹⁴ |
| 600 | 3×10¹⁸ | −0.357 | +698 | +783 | +707 | +723 | +758 | 2.14×10¹⁵ |
| 600 | 10¹⁹ | −0.295 | +595 | +679 | +604 | +619 | +654 | 7.14×10¹⁵ |
| 600 | 3×10¹⁹ | −0.238 | +500 | +584 | +509 | +524 | +560 | 2.14×10¹⁶ |
| 600 | 10²⁰ | −0.175 | +396 | +481 | +405 | +421 | +456 | 7.10×10¹⁶ |
| 600 | 3×10²⁰ | −0.116 | +301 | +386 | +311 | +326 | +362 | 2.10×10¹⁷ |
| 600 | 10²¹ | −0.047 | +195 | +282 | +210 | +224 | +260 | 6.70×10¹⁷ |
| 900 | 10¹⁷ | −0.824 | +1010 | +1073 | +1037 | +1038 | +1067 | 6.24×10¹³ |
| 900 | 3×10¹⁷ | −0.739 | +916 | +978 | +942 | +943 | +973 | 1.87×10¹⁴ |
| 900 | 10¹⁸ | −0.646 | +812 | +874 | +838 | +839 | +869 | 6.24×10¹⁴ |
| 900 | 3×10¹⁸ | −0.561 | +717 | +780 | +744 | +744 | +774 | 1.87×10¹⁵ |
| 900 | 10¹⁹ | −0.467 | +613 | +676 | +640 | +641 | +670 | 6.24×10¹⁵ |
| 900 | 3×10¹⁹ | −0.382 | +519 | +581 | +545 | +546 | +576 | 1.87×10¹⁶ |
| 900 | 10²⁰ | −0.288 | +415 | +477 | +442 | +442 | +472 | 6.22×10¹⁶ |
| 900 | 3×10²⁰ | −0.200 | +319 | +381 | +347 | +347 | +377 | 1.85×10¹⁷ |
| 900 | 10²¹ | −0.099 | +213 | +274 | +245 | +242 | +271 | 6.02×10¹⁷ |

With four different tenths of the k-points left out of the fit, the mean S at 300 K and 10¹⁹ holes per cm³ is +557.0, +557.3, +555.9 and +557.5.

With electrons, which are too heavy for band transport, so that these are formal values, BoltzTraP2's sums give the following, with S in μV/K:

| T (K) | Net doping per cm³ | Fermi level into the band (eV) | S xx | S yy | S zz | Mean S | Mean S in the second model | σ/τ (S/(m s)) |
| --- | --- | --- | --- | --- | --- | --- | --- | --- |
| 300 | 10¹⁷ | −0.214 | −860 | −860 | −841 | −864 | −838 | 4.02×10¹⁴ |
| 300 | 3×10¹⁷ | −0.185 | −766 | −766 | −746 | −769 | −743 | 1.21×10¹⁵ |
| 300 | 10¹⁸ | −0.154 | −662 | −662 | −643 | −665 | −639 | 4.02×10¹⁵ |
| 300 | 3×10¹⁸ | −0.126 | −567 | −567 | −548 | −571 | −545 | 1.21×10¹⁶ |
| 300 | 10¹⁹ | −0.094 | −464 | −463 | −445 | −467 | −441 | 4.01×10¹⁶ |
| 300 | 3×10¹⁹ | −0.065 | −369 | −368 | −352 | −372 | −347 | 1.19×10¹⁷ |
| 300 | 10²⁰ | −0.033 | −264 | −263 | −254 | −268 | −243 | 3.89×10¹⁷ |
| 300 | 3×10²⁰ | +0.001 | −167 | −164 | −180 | −170 | −148 | 1.09×10¹⁸ |
| 300 | 10²¹ | +0.049 | −56 | −43 | −152 | −55 | −36 | 2.66×10¹⁸ |
| 600 | 10¹⁷ | −0.476 | −899 | −888 | −962 | −896 | −881 | 2.16×10¹⁴ |
| 600 | 3×10¹⁷ | −0.419 | −805 | −793 | −867 | −802 | −787 | 6.49×10¹⁴ |
| 600 | 10¹⁸ | −0.357 | −701 | −690 | −764 | −698 | −683 | 2.16×10¹⁵ |
| 600 | 3×10¹⁸ | −0.300 | −606 | −595 | −669 | −603 | −588 | 6.49×10¹⁵ |
| 600 | 10¹⁹ | −0.238 | −502 | −491 | −565 | −499 | −484 | 2.16×10¹⁶ |
| 600 | 3×10¹⁹ | −0.181 | −407 | −396 | −471 | −404 | −389 | 6.43×10¹⁶ |
| 600 | 10²⁰ | −0.117 | −303 | −291 | −369 | −300 | −285 | 2.09×10¹⁷ |
| 600 | 3×10²⁰ | −0.056 | −206 | −193 | −279 | −202 | −187 | 5.85×10¹⁷ |
| 600 | 10²¹ | +0.021 | −96 | −76 | −184 | −88 | −74 | 1.50×10¹⁸ |
| 900 | 10¹⁷ | −0.751 | −925 | −911 | −1021 | −919 | −908 | 1.38×10¹⁴ |
| 900 | 3×10¹⁷ | −0.666 | −830 | −816 | −927 | −824 | −813 | 4.13×10¹⁴ |
| 900 | 10¹⁸ | −0.573 | −727 | −712 | −823 | −721 | −709 | 1.38×10¹⁵ |
| 900 | 3×10¹⁸ | −0.488 | −632 | −618 | −728 | −626 | −614 | 4.13×10¹⁵ |
| 900 | 10¹⁹ | −0.394 | −528 | −514 | −625 | −522 | −511 | 1.37×10¹⁶ |
| 900 | 3×10¹⁹ | −0.308 | −433 | −419 | −530 | −427 | −416 | 4.10×10¹⁶ |
| 900 | 10²⁰ | −0.214 | −329 | −314 | −427 | −323 | −311 | 1.34×10¹⁷ |
| 900 | 3×10²⁰ | −0.124 | −233 | −217 | −334 | −226 | −215 | 3.78×10¹⁷ |
| 900 | 10²¹ | −0.016 | −125 | −106 | −236 | −116 | −105 | 1.01×10¹⁸ |

With four different tenths of the k-points left out of the fit, the mean S at 300 K and 10¹⁹ electrons per cm³ is −466.4, −465.5, −465.6 and −466.7.

### Limits

The error bar on a Seebeck coefficient from the bands alone is its largest change when a tenth of the k-points is left out of the fit. That covers the sampling alone, and not the functional or the model. Two of the holes' bands meet within 0.1 eV of the edge. The series rounds such a crossing, which can move the mass by more than its error bar. Spin–orbit coupling is left out of S1, though heavy elements make up much of a band edge in the run that relaxed the cell, so that side's mass is uncertain. No power factor is given for holes. The holes' conductivity mass is over 3 electron masses, so they would go only about an atomic spacing between collisions, and band transport doesn't describe them. No power factor is given for electrons. The electrons' conductivity mass is over 3 electron masses, so they would go only about an atomic spacing between collisions, and band transport doesn't describe them. The holes are so heavy that they may hop, and the Seebeck coefficient of a band then doesn't apply. The electrons are so heavy that they may hop, and the Seebeck coefficient of a band then doesn't apply. The bands are taken as rigid, and as they are at 0 K. Whether the crystal can be doped so far, or survives these temperatures, isn't decided here.
